# Simulated properties of Cs6SrCaEuHg2PbCl18, polymorph F3

The nominal charges in Cs6SrCaEuHg2PbCl18 are Cs +1, Sr +2, Ca +2, Eu +2, Hg +2, Pb +2 and Cl -1. A structure search gave the polymorphs and their orderings their names. “The learned potential” is the interatomic potential of that search. Our DFT code, like VASP, is a plane-wave DFT code. r²SCAN+EpsX is a hybrid whose share of exact exchange is set by the crystal's calculated ε∞. These logs supplement a report on the compound, whose other calculations supply the inputs that aren't derived here.

F3-32, an ordering of polymorph F3, as partly relaxed in r²SCAN+rVV10 with no U, in fractional coordinates:
P1; a 10.796, b 10.822, c 18.219, α 107.1, β 107.1, γ 90.0
Cs 0.007 0.503 0.015
Cs 0.006 0.012 0.015
Cs 0.154 0.154 0.312
Cs 0.503 0.009 0.008
Cs 0.337 0.841 0.673
Cs 0.343 0.344 0.687
Cs 0.507 0.502 0.015
Cs 0.845 0.339 0.684
Cs 0.655 0.152 0.310
Cs 0.653 0.656 0.309
Cs 0.840 0.847 0.672
Cs 0.152 0.652 0.308
Sr 0.668 0.671 0.838
Sr 0.500 0.001 0.498
Ca 0.165 0.670 0.837
Ca 0.670 0.169 0.836
Eu 0.999 0.499 0.500
Eu 0.495 0.499 0.498
Hg 0.830 0.833 0.165
Hg 0.328 0.832 0.162
Hg 0.830 0.332 0.164
Hg 0.332 0.334 0.168
Pb 0.001 0.999 0.496
Pb 0.172 0.170 0.840
Cl 0.417 0.642 0.853
Cl 0.572 0.828 0.152
Cl 0.904 0.412 0.332
Cl 0.898 0.912 0.323
Cl 0.764 0.247 0.000
Cl 0.786 0.755 0.007
Cl 0.247 0.911 0.489
Cl 0.088 0.837 0.173
Cl 0.332 0.082 0.164
Cl 0.332 0.582 0.163
Cl 0.830 0.082 0.164
Cl 0.829 0.581 0.163
Cl 0.753 0.084 0.503
Cl 0.907 0.132 0.826
Cl 0.213 0.753 0.999
Cl 0.243 0.252 0.008
Cl 0.105 0.586 0.669
Cl 0.097 0.082 0.667
Cl 0.582 0.328 0.163
Cl 0.433 0.211 0.849
Cl 0.699 0.413 0.837
Cl 0.631 0.925 0.834
Cl 0.137 0.427 0.838
Cl 0.205 0.910 0.834
Cl 0.081 0.333 0.170
Cl 0.243 0.570 0.491
Cl 0.574 0.088 0.672
Cl 0.560 0.583 0.665
Cl 0.427 0.913 0.325
Cl 0.424 0.414 0.330
Cl 0.911 0.685 0.812
Cl 0.750 0.431 0.506
Cl 0.922 0.744 0.496
Cl 0.078 0.255 0.500
Cl 0.571 0.746 0.499
Cl 0.419 0.254 0.498
Cs has 8 to 12 Cl at 3.42–4.34 Å (uncounted ones from 4.11); Sr has 6 Cl at 2.80–2.88 Å; Ca has 6 Cl at 2.65–2.79 Å; Eu has 6 Cl at 2.77–2.82 Å; Hg has 6 Cl at 2.63–2.79 Å; Pb has 6 Cl at 2.79–2.90 Å.
By those neighbours, the Cs polyhedra share corners, edges and faces with one another and form a three-dimensional network; no two Sr share an anion; no two Ca share an anion; the Eu polyhedra share corners with one another and form chains; the Hg polyhedra share corners with one another and form sheets; the Pb polyhedra share corners with one another and form isolated groups. All the bonds between cations and anions together form a three-dimensional network.

F3-358, an ordering of polymorph F3, as partly relaxed in r²SCAN+rVV10 with no U, in fractional coordinates:
P1; a 10.729, b 11.023, c 17.997, α 107.8, β 107.3, γ 90.1
Cs 0.009 0.499 0.016
Cs 0.005 0.009 0.008
Cs 0.170 0.189 0.330
Cs 0.506 0.030 0.011
Cs 0.330 0.803 0.656
Cs 0.333 0.347 0.662
Cs 0.514 0.503 0.020
Cs 0.825 0.363 0.655
Cs 0.661 0.190 0.328
Cs 0.662 0.639 0.330
Cs 0.821 0.800 0.649
Cs 0.171 0.641 0.331
Sr 0.165 0.162 0.830
Sr 0.500 0.998 0.495
Ca 0.339 0.837 0.171
Ca 0.670 0.664 0.835
Eu 0.664 0.162 0.830
Eu 0.998 0.000 0.497
Hg 0.335 0.335 0.168
Hg 0.837 0.335 0.170
Hg 0.498 0.498 0.497
Hg 0.999 0.498 0.496
Pb 0.836 0.837 0.170
Pb 0.169 0.665 0.839
Cl 0.430 0.235 0.853
Cl 0.583 0.334 0.167
Cl 0.486 0.917 0.329
Cl 0.417 0.415 0.331
Cl 0.205 0.750 0.008
Cl 0.241 0.253 0.005
Cl 0.250 0.498 0.495
Cl 0.088 0.337 0.171
Cl 0.838 0.092 0.168
Cl 0.835 0.580 0.173
Cl 0.332 0.083 0.168
Cl 0.340 0.590 0.171
Cl 0.744 0.496 0.495
Cl 0.906 0.715 0.821
Cl 0.766 0.250 0.001
Cl 0.791 0.743 0.998
Cl 0.524 0.077 0.666
Cl 0.576 0.584 0.667
Cl 0.560 0.826 0.128
Cl 0.434 0.612 0.846
Cl 0.097 0.410 0.828
Cl 0.229 0.916 0.837
Cl 0.716 0.412 0.829
Cl 0.619 0.912 0.836
Cl 0.114 0.853 0.209
Cl 0.221 0.974 0.450
Cl 0.084 0.581 0.658
Cl 0.148 0.076 0.661
Cl 0.918 0.416 0.336
Cl 0.839 0.921 0.337
Cl 0.903 0.089 0.816
Cl 0.779 0.033 0.551
Cl 0.500 0.742 0.496
Cl 0.497 0.256 0.500
Cl 0.994 0.748 0.494
Cl 0.003 0.250 0.499
Cs has 8 to 10 Cl at 3.39–4.28 Å (uncounted ones from 4.16); Sr has 6 Cl at 2.80–2.86 Å; Ca has 6 Cl at 2.68–2.79 Å; Eu has 6 Cl at 2.74–2.83 Å; Hg has 6 Cl at 2.62–2.79 Å; Pb has 6 Cl at 2.80–2.94 Å.
By those neighbours, the Cs polyhedra share corners, edges and faces with one another and form a three-dimensional network; no two Sr share an anion; no two Ca share an anion; no two Eu share an anion; the Hg polyhedra share corners with one another and form chains; no two Pb share an anion. All the bonds between cations and anions together form a three-dimensional network.

A calculation below may use another cell or other axes, or relax the structure again.

## Magnetism of Cs6SrCaEuHg2PbCl18, polymorph F3

These runs look for the magnetic ground state. They fix a Hubbard U, try several fillings of the open shells, and go on to compare spin orders where there are any to compare.

Starting structure, polymorph F3 (state F3-358), from a relaxation in r²SCAN+rVV10 that didn't meet its tolerances
atoms  volume (Å³ an atom)
60     32.091

Our DFT code, linear response in r²SCAN+U, polymorph F3, in a first state, with U in = Eu 4.0 eV, cell repeated 1×1×1
Crystal: 60 atoms, lattice volume = 1925.453 Å³
Eu (atom 52 and its equivalents): n₀ = 6.8342, χ₀ = -3.8607 eV⁻¹, χ = -0.1245 eV⁻¹, U = 7.776 eV
Eu (atom 53 and its equivalents): n₀ = 6.8362, χ₀ = -2.3374 eV⁻¹, χ = -0.1286 eV⁻¹, U = 7.347 eV

Our DFT code, linear response in r²SCAN+U, polymorph F3, in the lowest state of an earlier search, with U in = Eu 7.56 eV, cell repeated 1×1×1
Crystal: 60 atoms, lattice volume = 1925.453 Å³
Eu (atom 52 and its equivalents): n₀ = 7.0021, χ₀ = -0.0108 eV⁻¹, χ = -0.0099 eV⁻¹, U = 8.330 eV
Eu (atom 53 and its equivalents): n₀ = 6.9973, χ₀ = -0.0177 eV⁻¹, χ = -0.0154 eV⁻¹, U = 8.459 eV

Mean energy of the shell's filled levels (eV), polymorph F3, and the U at which r²SCAN+U meets HSE06: U in + (HSE06 − at U in) / (at U in + 1 − at U in)
element  measured from                       HSE06  at U in  at U in + 1  U (eV)
Eu       the mean of the filled Cl p levels  2.903  2.107    1.642        5.85

Our DFT code, linear response in r²SCAN+U, polymorph F3, in the lowest state of an earlier search, with U in = Eu 5.85 eV, cell repeated 1×1×1
Crystal: 60 atoms, lattice volume = 1925.453 Å³
Eu (atom 52 and its equivalents): n₀ = 6.9815, χ₀ = -0.1407 eV⁻¹, χ = -0.0595 eV⁻¹, U = 9.688 eV
Eu (atom 53 and its equivalents): n₀ = 6.9677, χ₀ = -0.1291 eV⁻¹, χ = -0.0629 eV⁻¹, U = 8.142 eV

Our DFT code, linear response in r²SCAN+U, polymorph F3, in the lowest state of the search below, with U in = Eu 8.91 eV, cell repeated 1×1×1
Crystal: 60 atoms, lattice volume = 1925.453 Å³
Eu (atom 52 and its equivalents): n₀ = 7.0044, χ₀ = -0.0054 eV⁻¹, χ = -0.0052 eV⁻¹, U = 7.032 eV
Eu (atom 53 and its equivalents): n₀ = 7.0020, χ₀ = -0.0080 eV⁻¹, χ = -0.0075 eV⁻¹, U = 7.978 eV

Mean energy of the shell's filled levels (eV), polymorph F3, and the U at which r²SCAN+U meets HSE06: U in + (HSE06 − at U in) / (at U in + 1 − at U in)
element  measured from                       HSE06  at U in  at U in + 1  U (eV)
Eu       the mean of the filled Cl p levels  2.902  1.475    0.993        5.95



Occupation-matrix control in r²SCAN+U, polymorph F3, Eu with 7 electrons: 1 of 1 starts converged (its two orbital bases give 1 distinct high-spin filling), and the lowest 1 are listed
start                                              above lowest (eV an ion)  gap (eV)  moments (μB)
↑ x3 y3 z3 x(y2-z2) y(z2-x2) z(x2-y2) xyz, ↓ none  0.0000                    1.41      Eu +6.86,+6.85

The routes to the ground state at that U, polymorph F3. Each is named for its start, which the run is free to leave. The fillings tried have the nominal charge's count of electrons, or one within an electron of it. Where none of them beat the state that the search began with, an element's lowest filling is that state's
route                          E (eV)         gap (eV)  moments (μB)
lowest of all                  -214828.33384  1.41      Eu +6.86,+6.85
each element's lowest filling  -214828.33384  1.41      Eu +6.86,+6.85
Our code's search              -214828.33384  1.41      Eu +6.86,+6.85
U-ramping                      not converged            none

The state that goes on, after relaxation of the cell and atoms in r²SCAN+U+D4, polymorph F3
state      atoms  volume (Å³ an atom)  space group  E (eV)         gap (eV)  moments (μB)
filling 1  60     32.68                P1           -214832.70479  2.03      Eu +6.88,+6.88

The primitive cell to which the supercells and wavevectors below refer, and its spins, polymorph F3
a =  10.8671   0.0052   0.0033  (Å; length 10.867)
b =  -0.0065  10.9921   0.0043  (Å; length 10.992)
c =  -5.4082  -5.4815  16.4111  (Å; length 18.128)
element  fractional position   moment (μB)
Eu       0.6656 0.1621 0.8295  +6.88
Eu       0.9989 0.0000 0.4982  +6.88

Collinear spin orders in r²SCAN+U, polymorph F3: the lowest 14 of 14, each against parallel spins in its own supercell (rows of the matrix on the primitive cell)
supercell    spins  above parallel (meV a primitive cell)  gap (eV)
101/010/002  uudd   -0.010                                 2.03
200/010/001  uddu   -0.009                                 2.03
200/010/001  uudd   -0.008                                 2.03
101/010/002  uddu   -0.008                                 2.03
100/010/001  ud     0.003                                  2.02
100/010/002  uddu   0.004                                  2.02
101/011/002  uudd   0.014                                  2.03
110/020/001  uudd   0.014                                  2.03
110/020/001  uddu   0.014                                  2.03
101/011/002  uddu   0.014                                  2.03
100/011/002  uudd   0.020                                  2.03
100/020/001  uudd   0.020                                  2.03
100/020/001  uddu   0.024                                  2.03
100/011/002  uddu   0.024                                  2.03

The order that is called the lowest from here on, polymorph F3
uu in 100/010/001
It lies 0.010 meV a primitive cell above uudd in 101/010/002, and is taken because a near-tie goes to the earlier supercell in a fixed list, and to parallel spins.

Heisenberg fit, E = −Σ J s·s′ over pairs of unit spins within 12.28 Å, polymorph F3: 14 orders, rms energy 0.015 meV, rms miss of an order that is left out 0.001 meV
pair   distance (Å)  pairs a cell  J (meV)  error (meV)
Eu–Eu  7.67–7.67     1             0.001    0.000
Eu–Eu  7.70–7.70     1             0.001    0.000
Eu–Eu  10.87–10.87   2             -0.002   0.000
Eu–Eu  10.99–10.99   2             0.005    0.000
Eu–Eu  12.25–12.25   1             -0.000   0.000

Our DFT code, HSE06, polymorph F3, the lowest order, run in supercell 100/010/001
Crystal: 60 atoms, lattice volume = 1960.805 Å³
Magnetization: 14.0000 μB (278.0000 up, 264.0000 down)
Absolute magnetization: 14.1876 μB (∫|ρ↑−ρ↓|, with the PAW one-centre terms)
E sigma→0 (E₀):  -214459.370395 eV

Our DFT code, HSE06, polymorph F3, a rival (ud in 100/010/001), run in supercell 100/010/001
Crystal: 60 atoms, lattice volume = 1960.805 Å³
Magnetization: 0.0000 μB (271.0000 up, 271.0000 down)
Absolute magnetization: 14.1778 μB (∫|ρ↑−ρ↓|, with the PAW one-centre terms)
E sigma→0 (E₀):  -214459.370452 eV

That rival above the lowest order, polymorph F3. It is the closest among the orders that fit one supercell with the lowest, kept their moments before the hybrid and differ from it in the fitted pairs' alignments. The hybrid's difference is rounded to a hundredth of a meV
functional  meV a primitive cell
r²SCAN+U    0.003
HSE06       -0.060
other orders that lie below that rival in r²SCAN+U and weren't run in HSE06: 4, the nearest within 0.008 meV of the lowest

No Monte Carlo for polymorph F3, as the fit doesn't determine the couplings: the orders' rms energy is under a tenth of a meV
range of the orders' energies, a spin, over k_B (K): 0.197

The lowest order after its own relaxation in r²SCAN+U+D4, polymorph F3
state         atoms  volume (Å³ an atom)  space group  E (eV)         gap (eV)  moments (μB)
lowest order  60     32.68                P1           -214832.70479  2.03      Eu +6.88,+6.88



Our DFT code, the lowest of the runs with spin–orbit coupling, polymorph F3. Fully relativistic potentials give this energy a zero of its own
Magnetization: |M| = 13.9514 μB,  M = (+3.4906, -0.5176, -13.4978) μB
E sigma→0 (E₀):  -214448.677328 eV
--- Hubbard shell moments (per corrected site; Tr N in electrons; μ in μ_B) ---
  shell 0 (Eu): Tr N=7.0054  μ_S=(+1.7411, -0.2582, -6.7329)  μ_L=(+0.0020, -0.0003, -0.0080)  μ=(+1.7431, -0.2585, -6.7409)
  shell 1 (Eu): Tr N=7.0043  μ_S=(+1.7406, -0.2581, -6.7308)  μ_L=(+0.0018, -0.0003, -0.0073)  μ=(+1.7423, -0.2584, -6.7381)

Our DFT code, high-frequency dielectric tensor by linear response in HSE06, polymorph F3, and the hybrid's share of exact exchange
  2.968    0.002    0.008
  0.002    3.112    0.017
  0.008    0.017    2.987
3 / trace = 3 / 9.067 = 0.331
Our DFT code warned that the k-mesh looks too coarse for this response.

On the structure relaxed in r2SCAN+EpsX+D4, polymorph F3 (60 atoms, P1, 32.459 Å³ an atom). The gaps are between the points of a coarse k-mesh, and so are upper limits
method and order              E (eV)         gap (eV)  net moment (μB)  moments (μB)
r2SCAN+EpsX+D4, lowest order  -214804.06074  2.782     14.0             Eu +6.91,+6.91
HSE06+D4, lowest order        -214469.67747  0.695     14.0             Eu +6.87,+6.88

The lowest order's own cell after that relaxation, and its moments over 0.3 μB, polymorph F3
a =  10.7794   0.0031   0.0119  (Å; length 10.779)
b =  -0.0085  11.0446   0.0076  (Å; length 11.045)
c =  -5.3505  -5.5016  16.3487  (Å; length 18.060)
element  fractional position   moment (μB)
Eu       0.6632 0.1596 0.8256  +6.91
Eu       0.9978 0.0005 0.4987  +6.91

### Limits

An order is the lowest only among the collinear ones that were tried, and on the one state of the open shells that they started from. Any temperature is for classical spins with fitted couplings. For an open f shell that isn't half filled, those leave out the shell's large anisotropy, and the temperature is no prediction.

## Charges and bonding of Cs6SrCaEuHg2PbCl18 in polymorph F3

Values are weighted means over 2 orderings of this polymorph, ordering F3-32 (P1) (78%) and ordering F3-358 (P1) (18%), which together stand for 97% of its weight at 300 K. Each one's share includes the orderings that it stands for, which have no DFT of their own.

Bader's analysis divides space at the surfaces across which the electron density has no gradient, so that each nucleus has a basin. The basins were found in the density of all electrons, rebuilt from the projector-augmented waves, with the weights of Yu and Trinkle in critic2. The smooth valence density was then added up in them, since a grid can't resolve the cusps at the nuclei.

### Ordering F3-32 (P1)

The cell has 60 atoms, and these vectors in Å, which fix the axes x, y and z and all fractional coordinates: a₁ = (10.7964, 0.0000, 0.0000); a₂ = (-0.0034, 10.8222, 0.0000); a₃ = (-5.3679, -5.3557, 16.5659). The density is that of r²SCAN+rVV10 in VASP at 600 eV, on a 3×3×2 mesh of k-points, and is tabulated on a grid of 160×160×270 points. A Hubbard U − J of 5.7 eV on the f shell of Eu is added, as calculated in VASP for this composition, chosen within the range tried to match HSE06's gap, and the structure is kept as it was relaxed, without a U and with the relaxation's own spins. That relaxation ended with no gap. The spins are parallel, as in the relaxation, which need not be the lowest order.

```
       N       E                     dE             d eps       ncg     rms          rms(c)
DAV:   1     0.808249673900E+04    0.80825E+04   -0.24386E+05 15000   0.172E+03
DAV:   2     0.113667174908E+04   -0.69458E+04   -0.65002E+04 15120   0.573E+02
DAV:   3    -0.927478409852E+03   -0.20642E+04   -0.19385E+04 23055   0.324E+02
DAV:   4    -0.122627892086E+04   -0.29880E+03   -0.29454E+03 23925   0.146E+02
DAV:   5    -0.124678151059E+04   -0.20503E+02   -0.20351E+02 24705   0.448E+01
DAV:   6    -0.124808794841E+04   -0.13064E+01   -0.13012E+01 24090   0.115E+01    0.737E+01
DAV:   7    -0.109808946132E+04    0.15000E+03   -0.38197E+01 20325   0.309E+01    0.518E+01
DAV:   8    -0.109324758125E+04    0.48419E+01   -0.22329E+01 24780   0.159E+01    0.396E+01
DAV:   9    -0.109286956391E+04    0.37802E+00   -0.55805E+00 23565   0.561E+00    0.372E+01
DAV:  10    -0.109323663170E+04   -0.36707E+00   -0.13544E+00 25035   0.329E+00    0.261E+01
DAV:  11    -0.109392585944E+04   -0.68923E+00   -0.50910E+00 20910   0.457E+00    0.254E+01
DAV:  12    -0.109370111118E+04    0.22475E+00   -0.84506E-01 23355   0.322E+00    0.223E+01
DAV:  13    -0.109349903651E+04    0.20207E+00   -0.43126E+00 23130   0.419E+00    0.143E+01
DAV:  14    -0.109365124939E+04   -0.15221E+00   -0.27905E+00 20400   0.119E+01    0.165E+01
DAV:  15    -0.109367028674E+04   -0.19037E-01   -0.42082E-01 23325   0.160E+00    0.745E+00
DAV:  16    -0.109360080667E+04    0.69480E-01   -0.15765E+00 22920   0.253E+00    0.701E+00
DAV:  17    -0.109365549806E+04   -0.54691E-01   -0.20135E-01 21795   0.102E+00    0.614E+00
DAV:  18    -0.109369574390E+04   -0.40246E-01   -0.14807E-01 25035   0.102E+00    0.839E+00
DAV:  19    -0.109368649741E+04    0.92465E-02   -0.18737E-02 21210   0.422E-01    0.878E+00
DAV:  20    -0.109365536507E+04    0.31132E-01   -0.33093E-02 24540   0.567E-01    0.744E+00
DAV:  21    -0.109361511056E+04    0.40255E-01   -0.16367E-01 22740   0.992E-01    0.424E+00
DAV:  22    -0.109359486389E+04    0.20247E-01   -0.14312E-01 21870   0.161E+00    0.196E+00
DAV:  23    -0.109360081153E+04   -0.59476E-02   -0.43579E-02 23760   0.387E-01    0.256E+00
DAV:  24    -0.109360085702E+04   -0.45491E-04   -0.32521E-03 25590   0.127E-01    0.257E+00
DAV:  25    -0.109360151323E+04   -0.65621E-03   -0.28215E-03 23565   0.109E-01    0.221E+00
DAV:  26    -0.109360129737E+04    0.21586E-03   -0.57809E-02 21855   0.956E-01    0.146E+00
DAV:  27    -0.109360665937E+04   -0.53620E-02   -0.16918E-02 22035   0.423E-01    0.145E+00
DAV:  28    -0.109360885442E+04   -0.21951E-02   -0.46076E-02 21975   0.703E-01    0.141E+00
DAV:  29    -0.109360837490E+04    0.47952E-03   -0.14940E-02 22380   0.244E-01    0.135E+00
DAV:  30    -0.109360843739E+04   -0.62485E-04   -0.11446E-02 22695   0.357E-01    0.134E+00
DAV:  31    -0.109360796668E+04    0.47071E-03   -0.34381E-03 22740   0.163E-01    0.103E+00
DAV:  32    -0.109360818473E+04   -0.21805E-03   -0.57103E-04 20565   0.618E-02    0.877E-01
DAV:  33    -0.109360758621E+04    0.59852E-03   -0.97431E-03 21165   0.237E-01    0.356E-01
DAV:  34    -0.109360753641E+04    0.49796E-04   -0.11349E-03 21120   0.971E-02    0.386E-01
DAV:  35    -0.109360729795E+04    0.23846E-03   -0.15655E-03 22140   0.861E-02    0.328E-01
DAV:  36    -0.109360725181E+04    0.46148E-04   -0.40987E-04 18135   0.683E-02    0.246E-01
DAV:  37    -0.109360721104E+04    0.40766E-04   -0.39887E-04 19785   0.727E-02    0.306E-01
DAV:  38    -0.109360722491E+04   -0.13865E-04   -0.32643E-04 21765   0.405E-02    0.129E-01
DAV:  39    -0.109360722812E+04   -0.32139E-05   -0.38166E-04 12855   0.427E-02    0.847E-02
DAV:  40    -0.109360726069E+04   -0.32567E-04   -0.27651E-04 13260   0.435E-02    0.592E-02
DAV:  41    -0.109360729921E+04   -0.38529E-04   -0.36075E-04 15555   0.409E-02    0.153E-01
DAV:  42    -0.109360732712E+04   -0.27903E-04   -0.85043E-05 12330   0.270E-02    0.176E-01
DAV:  43    -0.109360734544E+04   -0.18324E-04   -0.50517E-05 10275   0.218E-02    0.171E-01
DAV:  44    -0.109360737653E+04   -0.31085E-04   -0.11533E-04 10410   0.223E-02    0.160E-01
DAV:  45    -0.109360740664E+04   -0.30116E-04   -0.11758E-04 11265   0.228E-02    0.144E-01
DAV:  46    -0.109360738399E+04    0.22651E-04   -0.61854E-05  9405   0.223E-02    0.156E-01
DAV:  47    -0.109360740956E+04   -0.25568E-04   -0.61330E-05  8700   0.176E-02    0.145E-01
DAV:  48    -0.109360742256E+04   -0.12998E-04   -0.19607E-05  8700   0.116E-02
   1 F= -.10936074E+04 E0= -.10935884E+04  d E =-.381392E-01  mag=    13.6774
```

This is critic2's table, with the atoms in order of atomic number. Volumes are in bohr³, each of 0.14818 Å³. The last column has the valence electrons in each basin, and the columns cp, ncp and mult, which label the sites, aren't used. Nor are Pop and Lap, the sums of the whole density and its Laplacian, which the cusps spoil.

```
* Integrated atomic properties
# Integrable properties 1 to 4
# Id   cp   ncp   Name  Z   mult     Volume            Pop             Lap          electrons
  1    1    1      Cl   17  --   2.41413692E+02  1.75301603E+01 -1.12876273E+00  7.82403407E+00
  2    2    2      Cl   17  --   2.11212565E+02  1.71667601E+01  2.44474201E+00  7.63232221E+00
  3    3    3      Cl   17  --   2.35991056E+02  1.79338930E+01  1.87098824E+00  7.72520475E+00
  4    4    4      Cl   17  --   2.28633124E+02  1.74647407E+01  1.39749536E+00  7.65584315E+00
  5    5    5      Cl   17  --   2.25894551E+02  1.75912220E+01 -1.32427940E+00  7.73059140E+00
  6    6    6      Cl   17  --   2.30421570E+02  1.82123204E+01 -1.50728185E+00  7.70413652E+00
  7    7    7      Cl   17  --   2.42202198E+02  1.75834090E+01  3.85109343E+00  7.77419475E+00
  8    8    8      Cl   17  --   2.03384246E+02  1.84001050E+01  7.86264199E+00  7.63193993E+00
  9    9    9      Cl   17  --   2.07218891E+02  1.78453101E+01  5.54324744E+00  7.63119864E+00
  10   10   10     Cl   17  --   2.06655205E+02  1.90559546E+01  3.07560639E+00  7.63505518E+00
  11   11   11     Cl   17  --   2.06549726E+02  1.78388533E+01  1.52168826E+00  7.63149226E+00
  12   12   12     Cl   17  --   2.06532212E+02  1.75197333E+01  6.26011195E+00  7.63483699E+00
  13   13   13     Cl   17  --   2.46066779E+02  1.72625698E+01  1.80097407E+00  7.77997330E+00
  14   14   14     Cl   17  --   2.32132733E+02  1.94251889E+01  9.30392338E+00  7.77594409E+00
  15   15   15     Cl   17  --   2.30738758E+02  1.75488958E+01 -2.61355832E-01  7.72495207E+00
  16   16   16     Cl   17  --   2.19706835E+02  1.75257820E+01  2.47506406E+00  7.66098067E+00
  17   17   17     Cl   17  --   2.45564577E+02  1.81200658E+01  1.80545336E-01  7.81673793E+00
  18   18   18     Cl   17  --   2.37455035E+02  1.75634754E+01  1.02478179E+00  7.73356034E+00
  19   19   19     Cl   17  --   2.05945881E+02  1.75326330E+01  6.28802775E+00  7.62765941E+00
  20   20   20     Cl   17  --   2.27276461E+02  1.73876261E+01  1.86383415E+00  7.77237685E+00
  21   21   21     Cl   17  --   2.36507822E+02  1.89024263E+01  2.59419733E+00  7.82092374E+00
  22   22   22     Cl   17  --   2.41019422E+02  1.85902317E+01  2.67230351E+00  7.82209187E+00
  23   23   23     Cl   17  --   2.30898196E+02  1.78326902E+01 -1.93911886E+00  7.77543831E+00
  24   24   24     Cl   17  --   2.34377545E+02  1.75729957E+01 -5.57780756E+00  7.77423804E+00
  25   25   25     Cl   17  --   2.04426437E+02  1.81583595E+01  4.46935375E+00  7.62945715E+00
  26   26   26     Cl   17  --   2.37145558E+02  1.78147807E+01 -1.02565258E+01  7.79744265E+00
  27   27   27     Cl   17  --   2.48240831E+02  1.78039451E+01  1.46255353E+00  7.82999777E+00
  28   28   28     Cl   17  --   2.47291470E+02  1.74373964E+01  5.11038852E-01  7.81234153E+00
  29   29   29     Cl   17  --   2.38683924E+02  1.77904136E+01 -2.44121676E+00  7.73005242E+00
  30   30   30     Cl   17  --   2.33617366E+02  1.77846102E+01 -1.62086185E-01  7.70200915E+00
  31   31   31     Cl   17  --   2.41100055E+02  1.74689850E+01  1.22905404E+00  7.82032568E+00
  32   32   32     Cl   17  --   2.47398244E+02  1.77708709E+01 -1.24373399E+00  7.80165389E+00
  33   33   33     Cl   17  --   2.39716689E+02  1.76269952E+01 -5.43265271E+00  7.76821044E+00
  34   34   34     Cl   17  --   2.40715062E+02  1.75148161E+01 -3.76055476E+00  7.76211002E+00
  35   35   35     Cl   17  --   2.45909689E+02  1.73665879E+01 -1.37954049E+00  7.81297988E+00
  36   36   36     Cl   17  --   2.47831288E+02  1.75208996E+01 -2.12442346E+00  7.81162012E+00
  37   37   37     Ca   20  --   8.62777578E+01  1.82273536E+01 -9.20384297E-01  8.42278342E+00
  38   38   38     Ca   20  --   8.54363969E+01  1.96415275E+01 -9.83442151E+00  8.42690039E+00
  39   39   39     Sr   38  --   1.21782240E+02  3.54732869E+01 -3.08409216E-01  8.39586773E+00
  40   40   40     Sr   38  --   1.25745796E+02  3.54018967E+01  1.27310693E+00  8.38514958E+00
  41   41   41     Cs   55  --   2.65054479E+02  5.25400320E+01 -9.56726292E-03  8.11667517E+00
  42   42   42     Cs   55  --   2.67678915E+02  1.06775587E+02 -5.15676403E+00  8.11636583E+00
  43   43   43     Cs   55  --   2.69391750E+02  5.18029817E+01 -1.81642017E+00  8.11680139E+00
  44   44   44     Cs   55  --   2.71794863E+02  5.18300149E+01  2.01998354E+00  8.11176705E+00
  45   45   45     Cs   55  --   2.66463788E+02  5.22899477E+01 -9.92546896E-01  8.12343753E+00
  46   46   46     Cs   55  --   2.66315557E+02  5.27606289E+01  1.21002295E+00  8.12269735E+00
  47   47   47     Cs   55  --   2.68512531E+02  5.36181936E+01  6.93971531E-02  8.11500981E+00
  48   48   48     Cs   55  --   2.69189941E+02  5.26406924E+01  4.22315134E-01  8.12245630E+00
  49   49   49     Cs   55  --   2.66775668E+02  5.24059819E+01  1.39771831E+00  8.11736962E+00
  50   50   50     Cs   55  --   2.66362669E+02  5.22879004E+01 -2.92286750E-01  8.11732650E+00
  51   51   51     Cs   55  --   2.70949804E+02  5.19684770E+01 -8.84298326E-01  8.12246110E+00
  52   52   52     Cs   55  --   2.67089199E+02  5.27220739E+01  8.54724364E-01  8.11836895E+00
  53   53   53     Eu   63  --   1.30409331E+02  6.76803083E+01  1.79789648E+01  1.53164671E+01
  54   54   54     Eu   63  --   1.29354217E+02  5.90904239E+01  5.80034245E+00  1.53128086E+01
  55   55   55     Hg   80  --   1.36376545E+02  7.50048881E+01 -6.28346595E+00  1.90986725E+01
  56   56   56     Hg   80  --   1.36422236E+02  7.51267953E+01 -6.71705553E+00  1.90870640E+01
  57   57   57     Hg   80  --   1.38200793E+02  7.79515464E+01 -1.20523201E+01  1.91054961E+01
  58   58   58     Hg   80  --   1.37631378E+02  7.70015114E+01 -1.07973856E+01  1.91171839E+01
  59   59   59     Pb   82  --   1.60021789E+02  8.25305907E+01 -9.02980575E+00  1.46649492E+01
  60   60   60     Pb   82  --   1.52777737E+02  7.67230726E+01  2.90462961E+00  1.46719922E+01
------------------------------------------------------------------------------------------------
  Sum                            1.30618911E+04  2.02496141E+03  2.42912357E-11  5.45999999E+02
```

critic2 took 20.5 s, reading the grids included, with 16 threads (AMD EPYC).

The basins hold 546.000 of the cell's 546 valence electrons, and fill 1935.57 of its 1935.57 Å³. An atom's charge is the valence count that the calculation gives it, less the electrons N in its basin. Its radius is that of a sphere of the basin's volume.

The moments are sums of VASP's spin density in soft-edged spheres round the atoms, as large as can be without overlapping (radii Eu 1.26 Å). They miss the spin between the spheres, so they can lie below VASP's projected moments.

| Site | Atoms | Fractional position | Valence | N | Charge (e) | Volume (Å³) | Radius (Å) | Moment in a sphere (μB) |
| --- | --- | --- | --- | --- | --- | --- | --- | --- |
| Cs1 | 1 | 0.007 0.503 0.015 | 9 | 8.117 | +0.883 | 39.28 | 2.11 | 0.00 |
| Cs2 | 1 | 0.006 0.012 0.015 | 9 | 8.116 | +0.884 | 39.67 | 2.12 | 0.00 |
| Cs3 | 1 | 0.154 0.154 0.312 | 9 | 8.117 | +0.883 | 39.92 | 2.12 | 0.00 |
| Cs4 | 1 | 0.503 0.009 0.008 | 9 | 8.112 | +0.888 | 40.28 | 2.13 | 0.00 |
| Cs5 | 1 | 0.337 0.841 0.673 | 9 | 8.123 | +0.877 | 39.49 | 2.11 | 0.00 |
| Cs6 | 1 | 0.343 0.344 0.687 | 9 | 8.123 | +0.877 | 39.46 | 2.11 | 0.00 |
| Cs7 | 1 | 0.507 0.502 0.015 | 9 | 8.115 | +0.885 | 39.79 | 2.12 | 0.00 |
| Cs8 | 1 | 0.845 0.339 0.684 | 9 | 8.123 | +0.877 | 39.89 | 2.12 | 0.00 |
| Cs9 | 1 | 0.655 0.152 0.310 | 9 | 8.117 | +0.883 | 39.53 | 2.11 | 0.00 |
| Cs10 | 1 | 0.653 0.656 0.309 | 9 | 8.117 | +0.883 | 39.47 | 2.11 | 0.00 |
| Cs11 | 1 | 0.840 0.847 0.671 | 9 | 8.123 | +0.877 | 40.15 | 2.12 | 0.00 |
| Cs12 | 1 | 0.152 0.652 0.308 | 9 | 8.118 | +0.882 | 39.58 | 2.11 | 0.00 |
| Sr1 | 1 | 0.668 0.671 0.838 | 10 | 8.396 | +1.604 | 18.05 | 1.63 | 0.00 |
| Sr2 | 1 | 0.500 0.001 0.498 | 10 | 8.385 | +1.615 | 18.63 | 1.64 | 0.00 |
| Ca1 | 1 | 0.165 0.670 0.837 | 10 | 8.423 | +1.577 | 12.79 | 1.45 | 0.00 |
| Ca2 | 1 | 0.670 0.169 0.836 | 10 | 8.427 | +1.573 | 12.66 | 1.45 | 0.00 |
| Eu1 | 1 | 0.999 0.499 0.500 | 17 | 15.316 | +1.684 | 19.32 | 1.66 | +6.73 |
| Eu2 | 1 | 0.495 0.499 0.498 | 17 | 15.313 | +1.687 | 19.17 | 1.66 | +6.72 |
| Hg1 | 1 | 0.830 0.833 0.165 | 20 | 19.099 | +0.901 | 20.21 | 1.69 | 0.00 |
| Hg2 | 1 | 0.328 0.832 0.162 | 20 | 19.087 | +0.913 | 20.22 | 1.69 | 0.00 |
| Hg3 | 1 | 0.830 0.332 0.164 | 20 | 19.105 | +0.895 | 20.48 | 1.70 | +0.01 |
| Hg4 | 1 | 0.332 0.334 0.168 | 20 | 19.117 | +0.883 | 20.39 | 1.69 | +0.01 |
| Pb1 | 1 | 0.001 0.999 0.496 | 16 | 14.665 | +1.335 | 23.71 | 1.78 | 0.00 |
| Pb2 | 1 | 0.172 0.170 0.840 | 16 | 14.672 | +1.328 | 22.64 | 1.75 | 0.00 |
| Cl1 | 1 | 0.417 0.642 0.853 | 7 | 7.824 | -0.824 | 35.77 | 2.04 | 0.00 |
| Cl2 | 1 | 0.572 0.828 0.152 | 7 | 7.632 | -0.632 | 31.30 | 1.95 | 0.00 |
| Cl3 | 1 | 0.904 0.412 0.332 | 7 | 7.725 | -0.725 | 34.97 | 2.03 | -0.01 |
| Cl4 | 1 | 0.898 0.912 0.323 | 7 | 7.656 | -0.656 | 33.88 | 2.01 | 0.00 |
| Cl5 | 1 | 0.764 0.247 0.000 | 7 | 7.731 | -0.731 | 33.47 | 2.00 | 0.00 |
| Cl6 | 1 | 0.786 0.755 0.007 | 7 | 7.704 | -0.704 | 34.15 | 2.01 | 0.00 |
| Cl7 | 1 | 0.247 0.911 0.489 | 7 | 7.774 | -0.774 | 35.89 | 2.05 | 0.00 |
| Cl8 | 1 | 0.088 0.837 0.173 | 7 | 7.632 | -0.632 | 30.14 | 1.93 | 0.00 |
| Cl9 | 1 | 0.332 0.082 0.164 | 7 | 7.631 | -0.631 | 30.71 | 1.94 | 0.00 |
| Cl10 | 1 | 0.332 0.582 0.163 | 7 | 7.635 | -0.635 | 30.62 | 1.94 | 0.00 |
| Cl11 | 1 | 0.830 0.082 0.164 | 7 | 7.631 | -0.631 | 30.61 | 1.94 | 0.00 |
| Cl12 | 1 | 0.829 0.581 0.163 | 7 | 7.635 | -0.635 | 30.60 | 1.94 | 0.00 |
| Cl13 | 1 | 0.753 0.084 0.503 | 7 | 7.780 | -0.780 | 36.46 | 2.06 | 0.00 |
| Cl14 | 1 | 0.907 0.132 0.826 | 7 | 7.776 | -0.776 | 34.40 | 2.02 | 0.00 |
| Cl15 | 1 | 0.213 0.753 0.999 | 7 | 7.725 | -0.725 | 34.19 | 2.01 | 0.00 |
| Cl16 | 1 | 0.243 0.252 0.008 | 7 | 7.661 | -0.661 | 32.56 | 1.98 | 0.00 |
| Cl17 | 1 | 0.105 0.586 0.669 | 7 | 7.817 | -0.817 | 36.39 | 2.06 | -0.01 |
| Cl18 | 1 | 0.097 0.082 0.667 | 7 | 7.734 | -0.734 | 35.19 | 2.03 | 0.00 |
| Cl19 | 1 | 0.582 0.329 0.163 | 7 | 7.628 | -0.628 | 30.52 | 1.94 | 0.00 |
| Cl20 | 1 | 0.433 0.211 0.849 | 7 | 7.772 | -0.772 | 33.68 | 2.00 | 0.00 |
| Cl21 | 1 | 0.699 0.413 0.837 | 7 | 7.821 | -0.821 | 35.05 | 2.03 | 0.00 |
| Cl22 | 1 | 0.631 0.925 0.834 | 7 | 7.822 | -0.822 | 35.72 | 2.04 | 0.00 |
| Cl23 | 1 | 0.137 0.427 0.838 | 7 | 7.775 | -0.775 | 34.22 | 2.01 | 0.00 |
| Cl24 | 1 | 0.205 0.910 0.834 | 7 | 7.774 | -0.774 | 34.73 | 2.02 | 0.00 |
| Cl25 | 1 | 0.081 0.333 0.170 | 7 | 7.630 | -0.630 | 30.29 | 1.93 | 0.00 |
| Cl26 | 1 | 0.243 0.570 0.491 | 7 | 7.797 | -0.797 | 35.14 | 2.03 | -0.02 |
| Cl27 | 1 | 0.574 0.088 0.672 | 7 | 7.830 | -0.830 | 36.79 | 2.06 | 0.00 |
| Cl28 | 1 | 0.560 0.583 0.665 | 7 | 7.812 | -0.812 | 36.64 | 2.06 | -0.01 |
| Cl29 | 1 | 0.427 0.913 0.325 | 7 | 7.730 | -0.730 | 35.37 | 2.04 | 0.00 |
| Cl30 | 1 | 0.424 0.414 0.331 | 7 | 7.702 | -0.702 | 34.62 | 2.02 | -0.01 |
| Cl31 | 1 | 0.911 0.685 0.812 | 7 | 7.820 | -0.820 | 35.73 | 2.04 | 0.00 |
| Cl32 | 1 | 0.750 0.431 0.506 | 7 | 7.802 | -0.802 | 36.66 | 2.06 | -0.02 |
| Cl33 | 1 | 0.922 0.744 0.496 | 7 | 7.768 | -0.768 | 35.52 | 2.04 | -0.01 |
| Cl34 | 1 | 0.078 0.255 0.500 | 7 | 7.762 | -0.762 | 35.67 | 2.04 | -0.01 |
| Cl35 | 1 | 0.571 0.746 0.499 | 7 | 7.813 | -0.813 | 36.44 | 2.06 | -0.01 |
| Cl36 | 1 | 0.419 0.254 0.498 | 7 | 7.812 | -0.812 | 36.72 | 2.06 | -0.01 |

For an error bar the charges were found again in r²SCAN+U with lighter settings: 500 eV, a 1×1×1 mesh, a grid of 128×128×216 points and no rVV10.

```
* Integrated atomic properties
# Integrable properties 1 to 4
# Id   cp   ncp   Name  Z   mult     Volume            Pop             Lap          electrons
  1    1    1      Cl   17  --   2.41409249E+02  1.74367470E+01 -1.51216611E+00  7.82444384E+00
  2    2    2      Cl   17  --   2.10841286E+02  1.89628908E+01  5.91484226E+00  7.62754926E+00
  3    3    3      Cl   17  --   2.35810223E+02  1.79676290E+01  1.10466687E+00  7.72744140E+00
  4    4    4      Cl   17  --   2.28684806E+02  1.86494005E+01  1.12379068E+00  7.66072908E+00
  5    5    5      Cl   17  --   2.25811593E+02  1.76073381E+01  1.81759008E-02  7.73159860E+00
  6    6    6      Cl   17  --   2.30463447E+02  1.69704060E+01 -4.51969395E-03  7.70629662E+00
  7    7    7      Cl   17  --   2.41869757E+02  1.71589098E+01  1.05021912E+01  7.77042555E+00
  8    8    8      Cl   17  --   2.03047653E+02  1.75302806E+01  3.33303746E+00  7.62684620E+00
  9    9    9      Cl   17  --   2.06840582E+02  1.67802603E+01  3.21573690E+00  7.62580164E+00
  10   10   10     Cl   17  --   2.06256280E+02  1.68160985E+01  4.17506198E+00  7.62950291E+00
  11   11   11     Cl   17  --   2.06174028E+02  1.69396274E+01  3.00026373E+00  7.62610656E+00
  12   12   12     Cl   17  --   2.06141087E+02  1.80204559E+01  2.18918114E+00  7.62934784E+00
  13   13   13     Cl   17  --   2.45737322E+02  1.70834682E+01  1.99327554E+00  7.77613669E+00
  14   14   14     Cl   17  --   2.31687175E+02  1.74522135E+01 -4.33213235E-02  7.76717955E+00
  15   15   15     Cl   17  --   2.30725360E+02  1.70892452E+01 -8.52699396E-01  7.72625323E+00
  16   16   16     Cl   17  --   2.19710392E+02  1.75093917E+01 -2.20362921E-01  7.66485414E+00
  17   17   17     Cl   17  --   2.45361640E+02  1.72351054E+01  5.01171052E+00  7.81734622E+00
  18   18   18     Cl   17  --   2.37561799E+02  1.69822215E+01  2.38207630E+00  7.74200470E+00
  19   19   19     Cl   17  --   2.05556547E+02  1.74349887E+01  2.62919107E+00  7.62213146E+00
  20   20   20     Cl   17  --   2.26881814E+02  1.71750314E+01 -1.76242963E+00  7.76380367E+00
  21   21   21     Cl   17  --   2.36477622E+02  1.75187511E+01  4.55405419E+00  7.82147182E+00
  22   22   22     Cl   17  --   2.41008184E+02  1.73589310E+01  1.71564244E+00  7.82278368E+00
  23   23   23     Cl   17  --   2.30490284E+02  1.72249639E+01 -3.75414519E+00  7.76721688E+00
  24   24   24     Cl   17  --   2.33961131E+02  1.72918411E+01 -3.49279077E-01  7.76579273E+00
  25   25   25     Cl   17  --   2.04041024E+02  1.69003634E+01  3.26968929E+00  7.62395078E+00
  26   26   26     Cl   17  --   2.36948042E+02  2.03315922E+01 -1.69415971E+01  7.80276902E+00
  27   27   27     Cl   17  --   2.48082695E+02  1.72902471E+01 -1.29330712E+00  7.82912432E+00
  28   28   28     Cl   17  --   2.46903247E+02  1.72774105E+01 -1.75857157E-01  7.81190508E+00
  29   29   29     Cl   17  --   2.38709378E+02  1.72185105E+01 -6.07869986E-01  7.73279486E+00
  30   30   30     Cl   17  --   2.33425359E+02  1.76900889E+01 -5.82365416E-01  7.70572023E+00
  31   31   31     Cl   17  --   2.41061175E+02  1.71015466E+01 -1.59127799E+00  7.82084468E+00
  32   32   32     Cl   17  --   2.47159612E+02  1.96579143E+01 -1.28416235E+01  7.80678752E+00
  33   33   33     Cl   17  --   2.39226235E+02  2.11191613E+01  7.68831702E-01  7.76198310E+00
  34   34   34     Cl   17  --   2.40208570E+02  1.78064068E+01 -1.82415212E+01  7.75589228E+00
  35   35   35     Cl   17  --   2.45686081E+02  1.73822897E+01 -9.48691531E-01  7.81629832E+00
  36   36   36     Cl   17  --   2.47579564E+02  1.70984107E+01 -3.33728102E+00  7.81504066E+00
  37   37   37     Ca   20  --   8.66445537E+01  1.99283000E+01  3.02797811E-01  8.42909930E+00
  38   38   38     Ca   20  --   8.57859045E+01  1.79212656E+01 -2.95527360E+00  8.43316020E+00
  39   39   39     Sr   38  --   1.21740932E+02  3.48777538E+01 -4.84863810E+00  8.38854625E+00
  40   40   40     Sr   38  --   1.25997352E+02  3.49305379E+01  1.97479722E-01  8.38649986E+00
  41   41   41     Cs   55  --   2.65267498E+02  5.18443699E+01 -5.86676318E-01  8.11419096E+00
  42   42   42     Cs   55  --   2.67863337E+02  5.10826078E+01  8.11488403E-01  8.11395177E+00
  43   43   43     Cs   55  --   2.69706014E+02  5.08841204E+01  7.18871974E-01  8.11702910E+00
  44   44   44     Cs   55  --   2.71945064E+02  5.11488281E+01 -1.40840610E-01  8.10903489E+00
  45   45   45     Cs   55  --   2.66558744E+02  5.17613183E+01 -7.17841865E-01  8.12102649E+00
  46   46   46     Cs   55  --   2.66483114E+02  5.37568530E+01  1.45093791E+00  8.12015501E+00
  47   47   47     Cs   55  --   2.68621927E+02  5.43511932E+01  1.19176665E+00  8.11209719E+00
  48   48   48     Cs   55  --   2.69294961E+02  5.19150417E+01 -1.07054876E+00  8.11982579E+00
  49   49   49     Cs   55  --   2.67160478E+02  5.20244371E+01  1.39810189E+00  8.11799584E+00
  50   50   50     Cs   55  --   2.66747903E+02  5.24372890E+01 -2.79156106E-01  8.11778096E+00
  51   51   51     Cs   55  --   2.70967687E+02  5.07737941E+01  3.46660793E+00  8.11965425E+00
  52   52   52     Cs   55  --   2.67404796E+02  4.98587442E+01  1.50531579E+00  8.11845034E+00
  53   53   53     Eu   63  --   1.30025816E+02  7.92752056E+01  3.88003503E+01  1.52835497E+01
  54   54   54     Eu   63  --   1.28635495E+02  5.64872418E+01  3.70014418E+00  1.52575425E+01
  55   55   55     Hg   80  --   1.37530452E+02  7.19751650E+01 -3.18569391E+00  1.91276992E+01
  56   56   56     Hg   80  --   1.37626706E+02  7.46604262E+01 -1.14213028E+01  1.91185447E+01
  57   57   57     Hg   80  --   1.39569667E+02  7.31095259E+01 -8.50630163E+00  1.91403795E+01
  58   58   58     Hg   80  --   1.38915748E+02  7.20151089E+01 -6.16649999E+00  1.91494956E+01
  59   59   59     Pb   82  --   1.60572900E+02  1.00877177E+02 -1.09233487E+01  1.46751226E+01
  60   60   60     Pb   82  --   1.53283780E+02  7.42104366E+01  5.41715595E+00  1.46829894E+01
------------------------------------------------------------------------------------------------
  Sum                            1.30618911E+04  1.96717688E+03  1.04529718E-11  5.45999997E+02
```

critic2 took 13.6 s, reading the grids included, with 16 threads (Intel(R) Xeon(R) Processor).

The error bar is the size of the change in each element's mean. It covers the settings, but neither the functional nor the choice of how to divide space.

| Element | First run (e) | Lighter settings (e) | ± |
| --- | --- | --- | --- |
| Cs | +0.882 | +0.883 | 0.002 |
| Sr | +1.610 | +1.612 | 0.003 |
| Ca | +1.575 | +1.569 | 0.006 |
| Eu | +1.685 | +1.729 | 0.044 |
| Hg | +0.898 | +0.866 | 0.032 |
| Pb | +1.332 | +1.321 | 0.011 |
| Cl | -0.738 | -0.737 | 0.001 |

Hirshfeld's rule divides space otherwise. It shares the density at each point among the atoms in proportion to their free, neutral densities, and usually gives smaller charges. Here it was applied to the smooth valence density of the first run.

```
* Integrated atomic properties
# Integrable properties 1 to 4
# Id   cp   ncp   Name  Z   mult     Volume            Pop             Lap          electrons
  1    1    1      Cl   17  --   1.64884272E+02  1.68962198E+01 -1.47376267E+00  7.19598422E+00
  2    2    2      Cl   17  --   1.64885793E+02  1.67560335E+01 -8.83244774E-01  7.22423012E+00
  3    3    3      Cl   17  --   1.69967149E+02  1.74237102E+01 -1.16004211E+00  7.21930093E+00
  4    4    4      Cl   17  --   1.70325492E+02  1.70119947E+01 -1.01166324E+00  7.20527574E+00
  5    5    5      Cl   17  --   1.65852484E+02  1.70679685E+01 -1.18180107E+00  7.21182441E+00
  6    6    6      Cl   17  --   1.66508949E+02  1.77015285E+01 -1.16111052E+00  7.19715411E+00
  7    7    7      Cl   17  --   1.69017147E+02  1.70266751E+01 -1.30394690E+00  7.22065412E+00
  8    8    8      Cl   17  --   1.61184567E+02  1.79933427E+01 -8.83248199E-01  7.22782824E+00
  9    9    9      Cl   17  --   1.63148280E+02  1.74374061E+01 -8.81085397E-01  7.22594572E+00
  10   10   10     Cl   17  --   1.62533076E+02  1.86440734E+01 -9.07482134E-01  7.22587839E+00
  11   11   11     Cl   17  --   1.62737410E+02  1.74301509E+01 -8.83131509E-01  7.22545755E+00
  12   12   12     Cl   17  --   1.62401398E+02  1.71072418E+01 -8.96554872E-01  7.22505792E+00
  13   13   13     Cl   17  --   1.71062186E+02  1.67046078E+01 -1.30160234E+00  7.22521997E+00
  14   14   14     Cl   17  --   1.64175970E+02  1.88414319E+01 -1.36759532E+00  7.19654143E+00
  15   15   15     Cl   17  --   1.67776319E+02  1.70292195E+01 -1.16879683E+00  7.20966245E+00
  16   16   16     Cl   17  --   1.66056697E+02  1.70664993E+01 -1.02181647E+00  7.20385221E+00
  17   17   17     Cl   17  --   1.66901372E+02  1.74923875E+01 -1.45951950E+00  7.19503737E+00
  18   18   18     Cl   17  --   1.70994510E+02  1.70439088E+01 -1.22136154E+00  7.21596059E+00
  19   19   19     Cl   17  --   1.62396198E+02  1.71235380E+01 -8.81400850E-01  7.22126322E+00
  20   20   20     Cl   17  --   1.62551804E+02  1.68048532E+01 -1.33814749E+00  7.19392325E+00
  21   21   21     Cl   17  --   1.62540323E+02  1.82663177E+01 -1.49888764E+00  7.19088662E+00
  22   22   22     Cl   17  --   1.64225736E+02  1.79550515E+01 -1.49008833E+00  7.19287857E+00
  23   23   23     Cl   17  --   1.63951159E+02  1.72499552E+01 -1.34563150E+00  7.19708721E+00
  24   24   24     Cl   17  --   1.65466857E+02  1.69911947E+01 -1.33850793E+00  7.19671955E+00
  25   25   25     Cl   17  --   1.61396500E+02  1.77477318E+01 -8.93817729E-01  7.22155377E+00
  26   26   26     Cl   17  --   1.63936004E+02  1.72154386E+01 -1.37682903E+00  7.20391080E+00
  27   27   27     Cl   17  --   1.67405035E+02  1.71659593E+01 -1.49575043E+00  7.19769847E+00
  28   28   28     Cl   17  --   1.66909208E+02  1.68150269E+01 -1.45454100E+00  7.19555624E+00
  29   29   29     Cl   17  --   1.70415869E+02  1.72767030E+01 -1.18029248E+00  7.22003798E+00
  30   30   30     Cl   17  --   1.68016713E+02  1.72745735E+01 -1.14660163E+00  7.19628376E+00
  31   31   31     Cl   17  --   1.64108415E+02  1.68384393E+01 -1.46237021E+00  7.19570918E+00
  32   32   32     Cl   17  --   1.67674648E+02  1.71682802E+01 -1.38266342E+00  7.20473026E+00
  33   33   33     Cl   17  --   1.68527739E+02  1.70738325E+01 -1.27832929E+00  7.21890018E+00
  34   34   34     Cl   17  --   1.68968794E+02  1.69633458E+01 -1.26659211E+00  7.21440211E+00
  35   35   35     Cl   17  --   1.66939688E+02  1.67587475E+01 -1.40867170E+00  7.21045281E+00
  36   36   36     Cl   17  --   1.67601655E+02  1.69157989E+01 -1.40028940E+00  7.21180882E+00
  37   37   37     Ca   20  --   2.31281188E+02  1.95976313E+01  2.94580484E+00  9.77685858E+00
  38   38   38     Ca   20  --   2.26114213E+02  2.10159813E+01  2.95670411E+00  9.78479039E+00
  39   39   39     Sr   38  --   2.83383742E+02  3.67983455E+01  3.02610987E+00  9.71013665E+00
  40   40   40     Sr   38  --   2.99550776E+02  3.67226473E+01  3.01128546E+00  9.69555419E+00
  41   41   41     Cs   55  --   3.53367418E+02  5.31974403E+01  1.83284914E+00  8.76785332E+00
  42   42   42     Cs   55  --   3.56658938E+02  1.07430318E+02  1.83214741E+00  8.76493010E+00
  43   43   43     Cs   55  --   3.61664782E+02  5.24601535E+01  1.82436788E+00  8.76781794E+00
  44   44   44     Cs   55  --   3.62337261E+02  5.24755661E+01  1.78396216E+00  8.75133164E+00
  45   45   45     Cs   55  --   3.52134160E+02  5.28931384E+01  1.62161171E+00  8.72136261E+00
  46   46   46     Cs   55  --   3.52421178E+02  5.33609820E+01  1.61244258E+00  8.71781772E+00
  47   47   47     Cs   55  --   3.58374688E+02  5.42712637E+01  1.81148999E+00  8.76198617E+00
  48   48   48     Cs   55  --   3.55604437E+02  5.32386641E+01  1.60455969E+00  8.71530831E+00
  49   49   49     Cs   55  --   3.59967091E+02  5.30696167E+01  1.84470627E+00  8.77475635E+00
  50   50   50     Cs   55  --   3.59483718E+02  5.29505996E+01  1.84324169E+00  8.77379950E+00
  51   51   51     Cs   55  --   3.57820667E+02  5.25661154E+01  1.60345313E+00  8.71497636E+00
  52   52   52     Cs   55  --   3.59565781E+02  5.33839920E+01  1.84365930E+00  8.77410255E+00
  53   53   53     Eu   63  --   2.93814885E+02  6.90309128E+01  2.88983111E+00  1.66528141E+01
  54   54   54     Eu   63  --   2.90725382E+02  6.04364651E+01  2.88194059E+00  1.66445816E+01
  55   55   55     Hg   80  --   1.69723867E+02  7.54414608E+01  3.93285186E-01  1.95350342E+01
  56   56   56     Hg   80  --   1.70511941E+02  7.55693545E+01  4.12639128E-01  1.95294368E+01
  57   57   57     Hg   80  --   1.71230214E+02  7.83790443E+01  3.91034855E-01  1.95329047E+01
  58   58   58     Hg   80  --   1.70351218E+02  7.74247765E+01  3.80739675E-01  1.95403124E+01
  59   59   59     Pb   82  --   2.53299466E+02  8.33794964E+01  1.73113950E+00  1.55162998E+01
  60   60   60     Pb   82  --   2.39058645E+02  7.75882612E+01  1.72817230E+00  1.55405643E+01
------------------------------------------------------------------------------------------------
  Sum                            1.30618911E+04  2.02496141E+03 -6.62589761E-10  5.45999999E+02
```

critic2 took 34.8 s, reading the grids included, with 16 threads (AMD EPYC).

| Element | Valence | Mean N | Hirshfeld charge (e) | Bader charge (e) |
| --- | --- | --- | --- | --- |
| Cs | 9 | 8.751 | +0.249 | +0.882 |
| Sr | 10 | 9.703 | +0.297 | +1.610 |
| Ca | 10 | 9.781 | +0.219 | +1.575 |
| Eu | 17 | 16.649 | +0.351 | +1.685 |
| Hg | 20 | 19.534 | +0.466 | +0.898 |
| Pb | 16 | 15.528 | +0.472 | +1.332 |
| Cl | 7 | 7.209 | -0.209 | -0.738 |

The nominal charges are oxidation states that were assumed with the composition, and not calculated, so they need not be this structure's. Against them the mean Bader charges are Cs +0.88 for +1 (88%), Sr +1.61 for +2 (80%), Ca +1.58 for +2 (79%), Eu +1.69 for +2 (84%), Hg +0.90 for +2 (45%), Pb +1.33 for +2 (67%) and Cl -0.74 for -1 (74%).

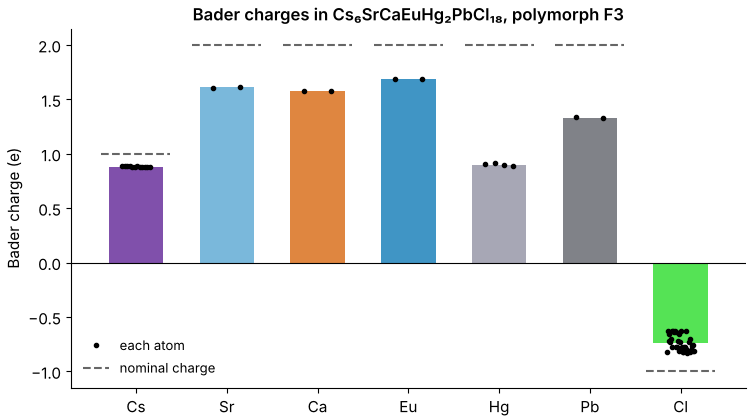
Ordering F3-32 (P1). The Bader charge of each atom (dots) and each element's mean (bars), with the assumed nominal charges (dashed).

Neighbours are pairs with no third atom in the sphere that they span, and within 1.2 times either atom's nearest distance, with each distance scaled by the two covalent radii. A contact with under a fifth of the density of the densest one between the same elements is left out, as is one whose line dips twice. Along each pair's straight line the density of all electrons was interpolated, and its least value found. That lies close to the bond critical point of an unbent bond. It is low where closed shells touch, and higher where electrons are shared. Its place divides the distance into two radii.

| Pair | Distance (Å) | In the cell | Least density (e/Å³) | First radius (Å) | Second radius (Å) |
| --- | --- | --- | --- | --- | --- |
| Hg1–Cl4 | 2.633 | 1 | 0.352 | 1.32 | 1.32 |
| Hg1–Cl6 | 2.637 | 1 | 0.346 | 1.32 | 1.32 |
| Hg4–Cl16 | 2.646 | 1 | 0.340 | 1.32 | 1.32 |
| Hg2–Cl8 | 2.665 | 1 | 0.327 | 1.33 | 1.33 |
| Hg3–Cl19 | 2.668 | 1 | 0.325 | 1.33 | 1.33 |
| Hg3–Cl25 | 2.682 | 1 | 0.315 | 1.34 | 1.34 |
| Hg2–Cl2 | 2.685 | 1 | 0.314 | 1.34 | 1.34 |
| Hg2–Cl9 | 2.693 | 1 | 0.307 | 1.35 | 1.35 |
| Hg4–Cl30 | 2.696 | 1 | 0.308 | 1.35 | 1.35 |
| Hg3–Cl11 | 2.699 | 1 | 0.304 | 1.35 | 1.35 |
| Hg3–Cl12 | 2.699 | 1 | 0.305 | 1.35 | 1.35 |
| Hg1–Cl11 | 2.702 | 1 | 0.301 | 1.35 | 1.35 |
| Hg4–Cl9 | 2.708 | 1 | 0.298 | 1.35 | 1.35 |
| Hg2–Cl10 | 2.709 | 1 | 0.297 | 1.35 | 1.35 |
| Hg4–Cl10 | 2.715 | 1 | 0.295 | 1.36 | 1.36 |
| Hg2–Cl15 | 2.720 | 1 | 0.292 | 1.36 | 1.36 |
| Hg2–Cl29 | 2.720 | 1 | 0.293 | 1.36 | 1.36 |
| Hg4–Cl25 | 2.722 | 1 | 0.289 | 1.36 | 1.36 |
| Hg1–Cl12 | 2.723 | 1 | 0.289 | 1.36 | 1.36 |
| Hg1–Cl2 | 2.728 | 1 | 0.285 | 1.36 | 1.36 |
| Hg3–Cl5 | 2.728 | 1 | 0.286 | 1.36 | 1.36 |
| Hg4–Cl19 | 2.728 | 1 | 0.286 | 1.36 | 1.36 |
| Hg1–Cl8 | 2.741 | 1 | 0.277 | 1.37 | 1.37 |
| Hg3–Cl3 | 2.787 | 1 | 0.256 | 1.39 | 1.39 |
| Pb2–Cl16 | 2.791 | 1 | 0.266 | 1.40 | 1.40 |
| Pb2–Cl20 | 2.798 | 1 | 0.263 | 1.40 | 1.40 |
| Pb2–Cl24 | 2.812 | 1 | 0.256 | 1.41 | 1.41 |
| Pb2–Cl14 | 2.818 | 1 | 0.253 | 1.41 | 1.41 |
| Pb2–Cl23 | 2.822 | 1 | 0.251 | 1.41 | 1.41 |
| Pb1–Cl7 | 2.840 | 1 | 0.246 | 1.42 | 1.42 |
| Pb1–Cl18 | 2.842 | 1 | 0.243 | 1.42 | 1.42 |
| Pb1–Cl4 | 2.859 | 1 | 0.231 | 1.43 | 1.43 |
| Pb1–Cl34 | 2.860 | 1 | 0.235 | 1.43 | 1.43 |
| Pb1–Cl13 | 2.863 | 1 | 0.235 | 1.43 | 1.43 |
| Pb2–Cl18 | 2.870 | 1 | 0.231 | 1.44 | 1.44 |
| Pb1–Cl33 | 2.896 | 1 | 0.220 | 1.45 | 1.45 |
| Eu2–Cl30 | 2.772 | 1 | 0.252 | 1.39 | 1.39 |
| Eu2–Cl36 | 2.777 | 1 | 0.254 | 1.36 | 1.42 |
| Eu1–Cl3 | 2.779 | 1 | 0.250 | 1.39 | 1.39 |
| Eu2–Cl28 | 2.783 | 1 | 0.247 | 1.36 | 1.42 |
| Eu1–Cl34 | 2.784 | 1 | 0.249 | 1.36 | 1.42 |
| Eu1–Cl33 | 2.787 | 1 | 0.248 | 1.37 | 1.42 |
| Eu2–Cl35 | 2.788 | 1 | 0.247 | 1.37 | 1.42 |
| Eu2–Cl26 | 2.806 | 1 | 0.238 | 1.37 | 1.43 |
| Eu1–Cl26 | 2.809 | 1 | 0.236 | 1.38 | 1.43 |
| Eu2–Cl32 | 2.819 | 1 | 0.231 | 1.38 | 1.44 |
| Eu1–Cl17 | 2.821 | 1 | 0.228 | 1.38 | 1.44 |
| Eu1–Cl32 | 2.824 | 1 | 0.229 | 1.38 | 1.44 |
| Ca2–Cl14 | 2.647 | 1 | 0.226 | 1.22 | 1.43 |
| Ca1–Cl23 | 2.648 | 1 | 0.226 | 1.22 | 1.43 |
| Ca1–Cl24 | 2.652 | 1 | 0.224 | 1.22 | 1.43 |
| Ca2–Cl21 | 2.652 | 1 | 0.224 | 1.22 | 1.43 |
| Ca1–Cl31 | 2.654 | 1 | 0.224 | 1.22 | 1.43 |
| Ca2–Cl20 | 2.659 | 1 | 0.220 | 1.22 | 1.44 |
| Ca2–Cl22 | 2.663 | 1 | 0.219 | 1.22 | 1.44 |
| Ca1–Cl1 | 2.680 | 1 | 0.211 | 1.23 | 1.45 |
| Ca1–Cl15 | 2.702 | 1 | 0.198 | 1.24 | 1.46 |
| Ca2–Cl5 | 2.708 | 1 | 0.195 | 1.25 | 1.46 |
| Ca2–Cl27 | 2.734 | 1 | 0.188 | 1.26 | 1.48 |
| Ca1–Cl17 | 2.793 | 1 | 0.164 | 1.28 | 1.51 |
| Sr1–Cl22 | 2.799 | 1 | 0.209 | 1.34 | 1.46 |
| Sr1–Cl21 | 2.805 | 1 | 0.206 | 1.35 | 1.46 |
| Sr1–Cl31 | 2.819 | 1 | 0.201 | 1.35 | 1.47 |
| Sr1–Cl6 | 2.822 | 1 | 0.196 | 1.35 | 1.47 |
| Sr1–Cl1 | 2.822 | 1 | 0.200 | 1.35 | 1.47 |
| Sr2–Cl7 | 2.839 | 1 | 0.195 | 1.36 | 1.48 |
| Sr2–Cl13 | 2.848 | 1 | 0.191 | 1.37 | 1.48 |
| Sr2–Cl29 | 2.860 | 1 | 0.181 | 1.37 | 1.49 |
| Sr2–Cl36 | 2.870 | 1 | 0.182 | 1.38 | 1.49 |
| Sr2–Cl35 | 2.873 | 1 | 0.181 | 1.38 | 1.49 |
| Sr1–Cl28 | 2.874 | 1 | 0.179 | 1.38 | 1.49 |
| Sr2–Cl27 | 2.881 | 1 | 0.175 | 1.38 | 1.50 |
| Cs11–Cl14 | 3.418 | 1 | 0.084 | 1.74 | 1.67 |
| Cs11–Cl31 | 3.420 | 1 | 0.083 | 1.74 | 1.68 |
| Cs11–Cl33 | 3.447 | 1 | 0.079 | 1.76 | 1.69 |
| Cs8–Cl23 | 3.457 | 1 | 0.078 | 1.76 | 1.69 |
| Cs11–Cl35 | 3.474 | 1 | 0.075 | 1.77 | 1.70 |
| Cs8–Cl21 | 3.491 | 1 | 0.073 | 1.78 | 1.71 |
| Cs8–Cl13 | 3.497 | 1 | 0.072 | 1.78 | 1.71 |
| Cs5–Cl7 | 3.509 | 1 | 0.070 | 1.79 | 1.72 |
| Cs12–Cl7 | 3.516 | 1 | 0.069 | 1.79 | 1.72 |
| Cs5–Cl24 | 3.518 | 1 | 0.069 | 1.79 | 1.72 |
| Cs12–Cl8 | 3.526 | 1 | 0.068 | 1.80 | 1.73 |
| Cs5–Cl22 | 3.530 | 1 | 0.068 | 1.80 | 1.73 |
| Cs3–Cl8 | 3.534 | 1 | 0.067 | 1.80 | 1.73 |
| Cs8–Cl32 | 3.544 | 1 | 0.065 | 1.81 | 1.74 |
| Cs12–Cl25 | 3.547 | 1 | 0.066 | 1.81 | 1.74 |
| Cs6–Cl20 | 3.554 | 1 | 0.065 | 1.81 | 1.74 |
| Cs7–Cl20 | 3.559 | 1 | 0.064 | 1.82 | 1.74 |
| Cs12–Cl26 | 3.566 | 1 | 0.063 | 1.82 | 1.75 |
| Cs2–Cl15 | 3.578 | 1 | 0.062 | 1.82 | 1.75 |
| Cs7–Cl1 | 3.585 | 1 | 0.061 | 1.83 | 1.76 |
| Cs3–Cl25 | 3.586 | 1 | 0.060 | 1.83 | 1.76 |
| Cs5–Cl26 | 3.591 | 1 | 0.060 | 1.83 | 1.76 |
| Cs2–Cl6 | 3.601 | 1 | 0.059 | 1.84 | 1.76 |
| Cs7–Cl2 | 3.601 | 1 | 0.059 | 1.84 | 1.76 |
| Cs3–Cl36 | 3.602 | 1 | 0.059 | 1.84 | 1.76 |
| Cs3–Cl34 | 3.603 | 1 | 0.058 | 1.84 | 1.77 |
| Cs6–Cl34 | 3.605 | 1 | 0.058 | 1.84 | 1.77 |
| Cs10–Cl12 | 3.607 | 1 | 0.058 | 1.84 | 1.77 |
| Cs10–Cl10 | 3.608 | 1 | 0.058 | 1.84 | 1.77 |
| Cs9–Cl11 | 3.617 | 1 | 0.057 | 1.84 | 1.77 |
| Cs6–Cl1 | 3.620 | 1 | 0.057 | 1.85 | 1.77 |
| Cs6–Cl36 | 3.620 | 1 | 0.056 | 1.85 | 1.77 |
| Cs7–Cl19 | 3.620 | 1 | 0.057 | 1.85 | 1.77 |
| Cs12–Cl12 | 3.621 | 1 | 0.057 | 1.85 | 1.77 |
| Cs1–Cl6 | 3.627 | 1 | 0.056 | 1.85 | 1.78 |
| Cs9–Cl9 | 3.629 | 1 | 0.056 | 1.85 | 1.78 |
| Cs10–Cl33 | 3.631 | 1 | 0.055 | 1.85 | 1.78 |
| Cs7–Cl12 | 3.633 | 1 | 0.055 | 1.85 | 1.78 |
| Cs4–Cl2 | 3.634 | 1 | 0.055 | 1.85 | 1.78 |
| Cs1–Cl15 | 3.635 | 1 | 0.055 | 1.85 | 1.78 |
| Cs7–Cl10 | 3.635 | 1 | 0.055 | 1.85 | 1.78 |
| Cs12–Cl10 | 3.635 | 1 | 0.055 | 1.85 | 1.78 |
| Cs9–Cl13 | 3.639 | 1 | 0.054 | 1.86 | 1.78 |
| Cs9–Cl19 | 3.646 | 1 | 0.054 | 1.86 | 1.79 |
| Cs3–Cl11 | 3.652 | 1 | 0.053 | 1.86 | 1.79 |
| Cs3–Cl9 | 3.655 | 1 | 0.053 | 1.86 | 1.79 |
| Cs1–Cl10 | 3.656 | 1 | 0.053 | 1.86 | 1.79 |
| Cs2–Cl11 | 3.659 | 1 | 0.052 | 1.87 | 1.79 |
| Cs1–Cl12 | 3.662 | 1 | 0.052 | 1.87 | 1.79 |
| Cs2–Cl5 | 3.663 | 1 | 0.053 | 1.87 | 1.79 |
| Cs4–Cl19 | 3.669 | 1 | 0.052 | 1.87 | 1.80 |
| Cs2–Cl9 | 3.672 | 1 | 0.051 | 1.87 | 1.80 |
| Cs6–Cl28 | 3.672 | 1 | 0.052 | 1.87 | 1.80 |
| Cs10–Cl19 | 3.675 | 1 | 0.051 | 1.87 | 1.80 |
| Cs4–Cl24 | 3.680 | 1 | 0.051 | 1.88 | 1.80 |
| Cs10–Cl35 | 3.680 | 1 | 0.050 | 1.88 | 1.80 |
| Cs5–Cl18 | 3.683 | 1 | 0.051 | 1.88 | 1.80 |
| Cs6–Cl17 | 3.686 | 1 | 0.050 | 1.88 | 1.81 |
| Cs2–Cl25 | 3.687 | 1 | 0.050 | 1.88 | 1.81 |
| Cs5–Cl28 | 3.687 | 1 | 0.050 | 1.88 | 1.81 |
| Cs9–Cl29 | 3.691 | 1 | 0.050 | 1.88 | 1.81 |
| Cs4–Cl22 | 3.692 | 1 | 0.050 | 1.88 | 1.81 |
| Cs2–Cl16 | 3.698 | 1 | 0.049 | 1.89 | 1.81 |
| Cs1–Cl25 | 3.701 | 1 | 0.049 | 1.89 | 1.81 |
| Cs5–Cl17 | 3.703 | 1 | 0.049 | 1.89 | 1.81 |
| Cs10–Cl29 | 3.705 | 1 | 0.049 | 1.89 | 1.82 |
| Cs1–Cl5 | 3.708 | 1 | 0.048 | 1.89 | 1.82 |
| Cs9–Cl4 | 3.708 | 1 | 0.048 | 1.89 | 1.82 |
| Cs5–Cl27 | 3.711 | 1 | 0.048 | 1.89 | 1.82 |
| Cs1–Cl16 | 3.722 | 1 | 0.047 | 1.90 | 1.82 |
| Cs8–Cl31 | 3.723 | 1 | 0.047 | 1.90 | 1.82 |
| Cs6–Cl27 | 3.727 | 1 | 0.047 | 1.90 | 1.83 |
| Cs10–Cl4 | 3.731 | 1 | 0.046 | 1.90 | 1.83 |
| Cs4–Cl11 | 3.732 | 1 | 0.046 | 1.90 | 1.83 |
| Cs9–Cl2 | 3.736 | 1 | 0.045 | 1.91 | 1.83 |
| Cs4–Cl9 | 3.737 | 1 | 0.045 | 1.91 | 1.83 |
| Cs6–Cl18 | 3.738 | 1 | 0.046 | 1.91 | 1.83 |
| Cs10–Cl2 | 3.743 | 1 | 0.045 | 1.91 | 1.83 |
| Cs9–Cl3 | 3.745 | 1 | 0.045 | 1.91 | 1.84 |
| Cs1–Cl23 | 3.772 | 1 | 0.042 | 1.92 | 1.85 |
| Cs10–Cl30 | 3.776 | 1 | 0.042 | 1.93 | 1.85 |
| Cs9–Cl30 | 3.783 | 1 | 0.041 | 1.93 | 1.85 |
| Cs1–Cl21 | 3.785 | 1 | 0.042 | 1.93 | 1.85 |
| Cs9–Cl32 | 3.787 | 1 | 0.041 | 1.93 | 1.86 |
| Cs2–Cl8 | 3.791 | 1 | 0.041 | 1.93 | 1.86 |
| Cs1–Cl8 | 3.809 | 1 | 0.039 | 1.94 | 1.87 |
| Cs11–Cl18 | 3.810 | 1 | 0.040 | 1.94 | 1.87 |
| Cs10–Cl3 | 3.813 | 1 | 0.039 | 1.94 | 1.87 |
| Cs8–Cl14 | 3.821 | 1 | 0.039 | 1.95 | 1.87 |
| Cs4–Cl16 | 3.852 | 1 | 0.036 | 1.96 | 1.89 |
| Cs4–Cl5 | 3.877 | 1 | 0.035 | 1.98 | 1.90 |
| Cs7–Cl16 | 3.880 | 1 | 0.034 | 1.98 | 1.90 |
| Cs2–Cl14 | 3.882 | 1 | 0.035 | 1.98 | 1.90 |
| Cs11–Cl27 | 3.882 | 1 | 0.035 | 1.98 | 1.90 |
| Cs3–Cl4 | 3.891 | 1 | 0.034 | 1.98 | 1.91 |
| Cs3–Cl3 | 3.896 | 1 | 0.034 | 1.99 | 1.91 |
| Cs8–Cl27 | 3.897 | 1 | 0.034 | 1.99 | 1.91 |
| Cs8–Cl18 | 3.905 | 1 | 0.033 | 1.99 | 1.91 |
| Cs12–Cl30 | 3.916 | 1 | 0.032 | 2.00 | 1.92 |
| Cs7–Cl5 | 3.918 | 1 | 0.032 | 2.00 | 1.92 |
| Cs3–Cl30 | 3.930 | 1 | 0.031 | 2.00 | 1.93 |
| Cs12–Cl3 | 3.930 | 1 | 0.032 | 2.00 | 1.93 |
| Cs6–Cl21 | 3.931 | 1 | 0.032 | 2.00 | 1.93 |
| Cs3–Cl29 | 3.932 | 1 | 0.032 | 2.01 | 1.93 |
| Cs12–Cl4 | 3.933 | 1 | 0.031 | 2.01 | 1.93 |
| Cs6–Cl23 | 3.934 | 1 | 0.032 | 2.01 | 1.93 |
| Cs12–Cl29 | 3.979 | 1 | 0.029 | 2.03 | 1.95 |
| Cs8–Cl17 | 3.997 | 1 | 0.028 | 2.00 | 2.00 |
| Cs4–Cl20 | 4.009 | 1 | 0.027 | 2.04 | 1.96 |
| Cs11–Cl17 | 4.022 | 1 | 0.027 | 2.01 | 2.01 |
| Cs8–Cl28 | 4.052 | 1 | 0.025 | 2.03 | 2.03 |
| Cs4–Cl1 | 4.056 | 1 | 0.025 | 2.03 | 2.03 |
| Cs11–Cl24 | 4.092 | 1 | 0.024 | 2.05 | 2.05 |
| Cs4–Cl6 | 4.115 | 1 | 0.022 | 2.06 | 2.06 |
| Cs4–Cl15 | 4.117 | 1 | 0.022 | 2.06 | 2.06 |
| Cs7–Cl6 | 4.131 | 1 | 0.022 | 2.07 | 2.07 |
| Cs2–Cl31 | 4.160 | 1 | 0.021 | 2.08 | 2.08 |
| Cs7–Cl15 | 4.184 | 1 | 0.020 | 2.09 | 2.09 |
| Cs7–Cl21 | 4.219 | 1 | 0.019 | 2.11 | 2.11 |
| Cs7–Cl23 | 4.229 | 1 | 0.018 | 2.11 | 2.11 |
| Cs12–Hg4 | 4.465 | 1 | 0.021 | 2.19 | 2.28 |
| Cs9–Hg1 | 4.492 | 1 | 0.020 | 2.20 | 2.29 |
| Cs10–Hg1 | 4.492 | 1 | 0.020 | 2.20 | 2.29 |
| Cs10–Hg4 | 4.498 | 1 | 0.020 | 2.20 | 2.29 |
| Cs9–Hg4 | 4.518 | 1 | 0.020 | 2.21 | 2.30 |
| Cs1–Hg3 | 4.522 | 1 | 0.020 | 2.22 | 2.31 |
| Cs2–Hg3 | 4.528 | 1 | 0.020 | 2.17 | 2.35 |
| Cs1–Hg4 | 4.544 | 1 | 0.020 | 2.18 | 2.36 |
| Cs6–Sr1 | 4.582 | 1 | 0.017 | 2.34 | 2.25 |

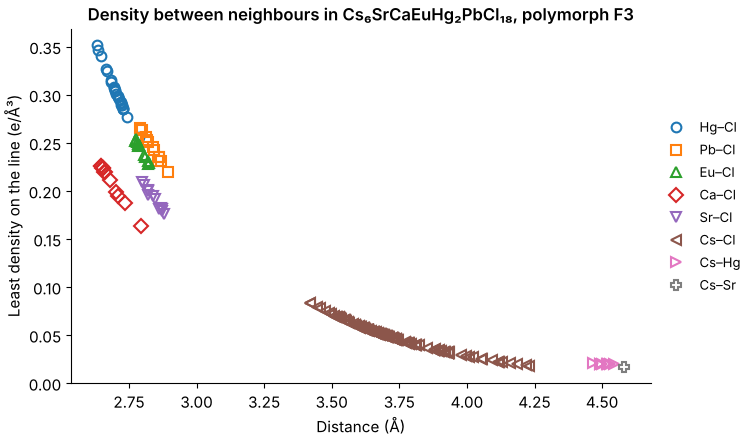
Ordering F3-32 (P1). The least electron density on the straight line between each pair of neighbours, against their distance.

This is the density in e/Å³ along the densest contact of each pair of elements, against the share of the way from the first atom to the second.

| Share | Hg–Cl, 2.63 Å | Pb–Cl, 2.79 Å | Eu–Cl, 2.78 Å | Ca–Cl, 2.65 Å | Sr–Cl, 2.80 Å | Cs–Cl, 3.42 Å | Cs–Hg, 4.46 Å | Cs–Sr, 4.58 Å |
| --- | --- | --- | --- | --- | --- | --- | --- | --- |
| 0.15 | 26 | 22.9 | 23.7 | 6.16 | 9.78 | 9.78 | 2.86 | 2.59 |
| 0.20 | 11.4 | 9.7 | 6.93 | 4.23 | 3.74 | 2.64 | 1.16 | 1.07 |
| 0.25 | 5.2 | 3.95 | 3.33 | 2.35 | 2.22 | 1.31 | 0.533 | 0.48 |
| 0.30 | 2.34 | 1.7 | 1.75 | 1.16 | 1.23 | 0.738 | 0.224 | 0.195 |
| 0.35 | 1.13 | 0.818 | 0.893 | 0.56 | 0.643 | 0.394 | 0.0907 | 0.0775 |
| 0.40 | 0.614 | 0.457 | 0.472 | 0.306 | 0.347 | 0.206 | 0.0398 | 0.0338 |
| 0.45 | 0.405 | 0.307 | 0.293 | 0.228 | 0.228 | 0.116 | 0.0232 | 0.0198 |
| 0.50 | 0.352 | 0.266 | 0.254 | 0.248 | 0.214 | 0.0846 | 0.0208 | 0.0166 |
| 0.55 | 0.396 | 0.302 | 0.306 | 0.34 | 0.274 | 0.0961 | 0.0261 | 0.0177 |
| 0.60 | 0.528 | 0.415 | 0.441 | 0.507 | 0.41 | 0.151 | 0.0401 | 0.022 |
| 0.65 | 0.765 | 0.627 | 0.679 | 0.776 | 0.646 | 0.272 | 0.0732 | 0.0347 |
| 0.70 | 1.12 | 0.968 | 1.04 | 1.16 | 1.01 | 0.508 | 0.159 | 0.0825 |
| 0.75 | 1.57 | 1.44 | 1.53 | 1.64 | 1.5 | 0.926 | 0.411 | 0.259 |
| 0.80 | 2.04 | 1.92 | 2.02 | 2.12 | 2 | 1.54 | 1.29 | 0.841 |
| 0.85 | 4.2 | 3.36 | 3.49 | 4.16 | 3.38 | 2.2 | 4.81 | 2.31 |

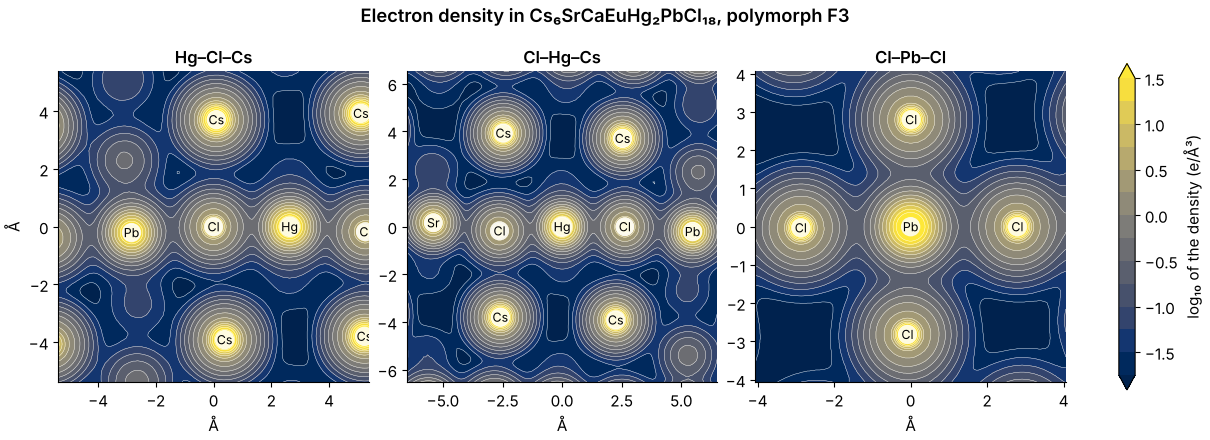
Ordering F3-32 (P1). The density of all electrons in planes through Hg–Cl–Cs, Cl–Hg–Cs and Cl–Pb–Cl, with contours a quarter of a decade apart. Atoms within 0.35 Å of a plane are labelled.

The electron localisation function, ELF, is near 1 where electrons pair, 0.5 in a uniform gas, and near 0 between closed shells. It was found from the smooth valence orbitals, as the mean of the two spins', on a grid of 70×70×112 points, so it is only qualitative near a nucleus, and means nothing inside the cores. These are its values along the same lines.

| Share | Hg–Cl | Pb–Cl | Eu–Cl | Ca–Cl | Sr–Cl | Cs–Cl | Cs–Hg | Cs–Sr |
| --- | --- | --- | --- | --- | --- | --- | --- | --- |
| 0.25 | 0.56 | 0.20 | 0.80 | 0.86 | 0.88 | 0.90 | 0.87 | 0.86 |
| 0.30 | 0.47 | 0.35 | 0.76 | 0.78 | 0.85 | 0.89 | 0.75 | 0.73 |
| 0.35 | 0.36 | 0.42 | 0.61 | 0.44 | 0.66 | 0.80 | 0.38 | 0.33 |
| 0.40 | 0.24 | 0.33 | 0.32 | 0.15 | 0.29 | 0.53 | 0.06 | 0.05 |
| 0.45 | 0.17 | 0.20 | 0.13 | 0.07 | 0.10 | 0.14 | 0.01 | 0.01 |
| 0.50 | 0.21 | 0.19 | 0.12 | 0.21 | 0.12 | 0.05 | 0.01 | 0.01 |
| 0.55 | 0.39 | 0.34 | 0.35 | 0.56 | 0.39 | 0.10 | 0.02 | 0.01 |
| 0.60 | 0.64 | 0.59 | 0.68 | 0.78 | 0.69 | 0.41 | 0.04 | 0.01 |
| 0.65 | 0.79 | 0.76 | 0.83 | 0.86 | 0.84 | 0.74 | 0.10 | 0.01 |
| 0.70 | 0.84 | 0.83 | 0.87 | 0.87 | 0.87 | 0.85 | 0.18 | 0.08 |
| 0.75 | 0.83 | 0.83 | 0.87 | 0.86 | 0.87 | 0.88 | 0.28 | 0.50 |

| Pair | Mean ELF where the density is least |
| --- | --- |
| Hg–Cl | 0.18 |
| Pb–Cl | 0.18 |
| Eu–Cl | 0.11 |
| Ca–Cl | 0.08 |
| Sr–Cl | 0.08 |
| Cs–Cl | 0.03 |
| Cs–Hg | 0.01 |
| Cs–Sr | 0.01 |

Its maxima above 0.6 that lie over 0.45 Å from every nucleus mark bonding pairs, lone pairs, or the closed outer shell of an anion or a cation. One this close to a heavy atom can lie inside its core. In a void with almost no density the function is unreliable. Those over 0.5 Å beyond the nearest atom's covalent radius aren't listed. This is the highest beside each site.

| Nearest site | ELF | Fractional position | Distance (Å) | Next nearest | Its distance (Å) |
| --- | --- | --- | --- | --- | --- |
| Cs11 | 0.91 | 0.814 0.900 0.643 | 0.88 | Cl35 | 3.15 |
| Cs8 | 0.91 | 0.757 0.329 0.661 | 0.90 | Cl13 | 3.28 |
| Cs3 | 0.91 | 0.129 0.129 0.259 | 0.89 | Cl8 | 3.05 |
| Cs5 | 0.91 | 0.257 0.814 0.643 | 0.87 | Cl26 | 3.18 |
| Cs6 | 0.91 | 0.314 0.400 0.661 | 0.88 | Cl17 | 3.04 |
| Cs12 | 0.91 | 0.100 0.671 0.339 | 0.89 | Cl7 | 3.16 |
| Cs9 | 0.91 | 0.600 0.171 0.339 | 0.89 | Cl30 | 3.26 |
| Cs4 | 0.91 | 0.529 0.043 0.062 | 0.91 | Cl19 | 3.05 |
| Cs7 | 0.91 | 0.557 0.486 0.982 | 0.90 | Cl20 | 3.22 |
| Cs2 | 0.91 | 0.043 0.000 0.062 | 0.89 | Cl8 | 2.99 |
| Cs10 | 0.91 | 0.671 0.743 0.330 | 0.90 | Cl4 | 3.11 |
| Cs1 | 0.91 | 0.929 0.486 0.018 | 0.88 | Cl5 | 3.01 |
| Cl2 | 0.90 | 0.557 0.857 0.116 | 0.79 | Hg1 | 2.85 |
| Cl19 | 0.90 | 0.557 0.286 0.116 | 0.80 | Hg3 | 2.81 |
| Cl25 | 0.90 | 0.100 0.329 0.214 | 0.79 | Hg3 | 2.79 |
| Cl8 | 0.90 | 0.114 0.857 0.223 | 0.83 | Hg2 | 2.83 |
| Cl10 | 0.90 | 0.329 0.557 0.116 | 0.81 | Hg4 | 2.84 |
| Cl9 | 0.90 | 0.371 0.071 0.134 | 0.78 | Hg4 | 2.78 |
| Cl11 | 0.90 | 0.814 0.100 0.205 | 0.79 | Hg1 | 2.78 |
| Cl12 | 0.90 | 0.814 0.557 0.116 | 0.79 | Hg3 | 2.81 |
| Cl4 | 0.89 | 0.843 0.871 0.330 | 0.80 | Hg1 | 2.89 |
| Cl16 | 0.89 | 0.186 0.300 0.009 | 0.80 | Hg4 | 2.77 |
| Cl6 | 0.89 | 0.843 0.800 0.009 | 0.77 | Hg1 | 2.80 |
| Cl15 | 0.89 | 0.157 0.800 0.000 | 0.79 | Cs2 | 2.81 |
| Cl7 | 0.89 | 0.229 0.843 0.455 | 0.79 | Cs12 | 2.75 |
| Cl13 | 0.89 | 0.771 0.157 0.527 | 0.78 | Cs8 | 2.84 |
| Cl34 | 0.89 | 0.143 0.271 0.536 | 0.78 | Cs6 | 2.84 |
| Sr2 | 0.89 | 0.529 0.957 0.473 | 0.69 | Cl35 | 2.48 |
| Sr1 | 0.89 | 0.643 0.714 0.866 | 0.70 | Cl1 | 2.48 |
| Cl30 | 0.89 | 0.471 0.357 0.330 | 0.80 | Hg4 | 2.83 |
| Cl5 | 0.89 | 0.829 0.214 0.000 | 0.79 | Ca2 | 2.86 |
| Cl33 | 0.89 | 0.871 0.771 0.518 | 0.78 | Cs11 | 2.80 |
| Cl18 | 0.89 | 0.157 0.043 0.670 | 0.77 | Cs5 | 2.93 |
| Cl20 | 0.89 | 0.443 0.286 0.875 | 0.80 | Cs7 | 2.81 |
| Cl29 | 0.89 | 0.486 0.871 0.330 | 0.78 | Sr2 | 2.92 |
| Cl3 | 0.89 | 0.843 0.371 0.330 | 0.78 | Hg3 | 2.89 |
| Cl26 | 0.89 | 0.229 0.614 0.464 | 0.77 | Cs12 | 2.87 |
| Cl14 | 0.89 | 0.900 0.057 0.804 | 0.78 | Cs11 | 2.69 |
| Cl24 | 0.89 | 0.229 0.900 0.795 | 0.80 | Cs5 | 2.72 |

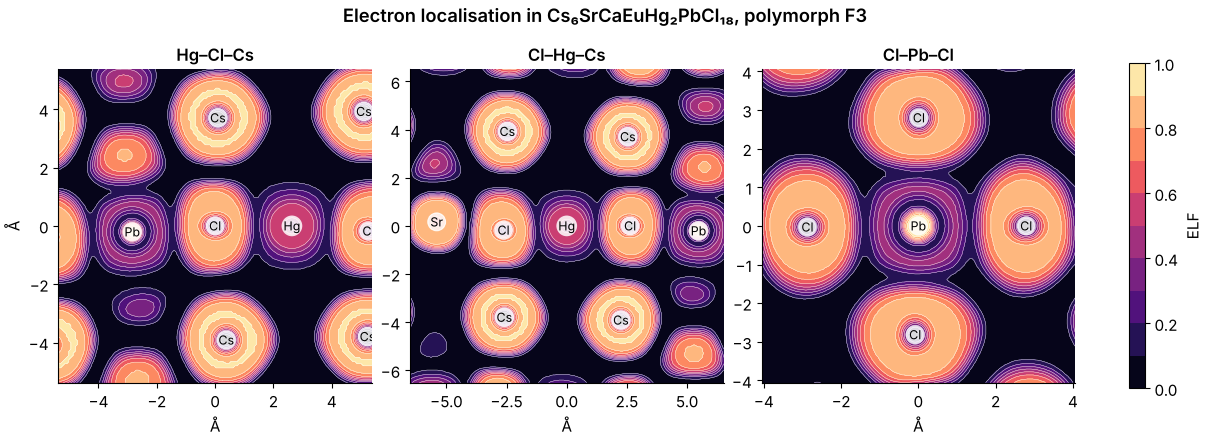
Ordering F3-32 (P1). The electron localisation function of the valence electrons in planes through Hg–Cl–Cs, Cl–Hg–Cs and Cl–Pb–Cl. Atoms within 0.35 Å of a plane are labelled, and values inside their cores mean nothing. Any specks or ragged edges where the density is low are numerical noise.

VASP averages an electron's electrostatic energy in the smooth density over a small sphere round each nucleus. Between atoms of one element, a lower energy tends to bind the core electrons more tightly. It isn't a core level, which also feels exchange and correlation, and the true shape of the atom's own shells inside its sphere. So calculated core levels can split by more or less. These are VASP's values in eV, with the atoms in order of atomic number.

```
 average (electrostatic) potential at core
       1-151.0041       2-151.4028       3-151.0639       4-151.3847       5-151.0824
       6-151.3214       7-150.8628       8-151.2891       9-151.3540      10-151.4000
      11-151.3638      12-151.4106      13-150.8211      14-151.1666      15-151.0756
      16-151.4729      17-150.9760      18-151.2543      19-151.4335      20-151.1786
      21-151.0451      22-151.0277      23-151.1460      24-151.1447      25-151.4360
      26-150.8542      27-150.9700      28-151.0516      29-151.0279      30-151.3216
      31-150.9858      32-150.8583      33-150.9068      34-150.9107      35-150.8251
      36-150.7885      37-101.1885      38-101.1561      39 -62.9545      40 -62.9129
      41 -75.6965      42 -75.7125      43 -75.6451      44 -75.8304      45 -75.6037
      46 -75.6483      47 -75.7549      48 -75.6421      49 -75.6038      50 -75.6181
      51 -75.6402      52 -75.6003      53 -93.1669      54 -93.2108      55 -98.5511
      56 -98.4772      57 -98.5047      58 -98.5570      59 -59.1930      60 -59.2796
```

| Site | Energy at the core (eV) | Below the element's mean (eV) | Madelung potential of the Bader charges (V) | Of the nominal charges (V) |
| --- | --- | --- | --- | --- |
| Cs1 | -75.697 | +0.03 | -6.26 | -6.70 |
| Cs2 | -75.713 | +0.05 | -6.21 | -6.67 |
| Cs3 | -75.645 | -0.02 | -6.29 | -7.16 |
| Cs4 | -75.830 | +0.16 | -6.08 | -6.46 |
| Cs5 | -75.604 | -0.06 | -6.13 | -8.00 |
| Cs6 | -75.648 | -0.02 | -6.08 | -7.89 |
| Cs7 | -75.755 | +0.09 | -6.15 | -6.51 |
| Cs8 | -75.642 | -0.02 | -6.04 | -7.86 |
| Cs9 | -75.604 | -0.06 | -6.36 | -7.23 |
| Cs10 | -75.618 | -0.05 | -6.34 | -7.18 |
| Cs11 | -75.640 | -0.03 | -6.04 | -7.88 |
| Cs12 | -75.600 | -0.07 | -6.35 | -7.19 |
| Sr1 | -62.955 | +0.02 | -12.15 | -15.60 |
| Sr2 | -62.913 | -0.02 | -12.30 | -16.10 |
| Ca1 | -101.189 | +0.02 | -12.96 | -16.80 |
| Ca2 | -101.156 | -0.02 | -12.92 | -16.68 |
| Eu1 | -93.167 | -0.02 | -12.99 | -16.89 |
| Eu2 | -93.211 | +0.02 | -13.09 | -16.97 |
| Hg1 | -98.551 | +0.03 | -8.85 | -15.70 |
| Hg2 | -98.477 | -0.05 | -9.03 | -15.72 |
| Hg3 | -98.505 | -0.02 | -8.78 | -15.54 |
| Hg4 | -98.557 | +0.03 | -8.63 | -15.56 |
| Pb1 | -59.193 | -0.04 | -10.79 | -16.04 |
| Pb2 | -59.280 | +0.04 | -10.54 | -15.34 |
| Cl1 | -151.004 | -0.12 | +7.29 | +8.56 |
| Cl2 | -151.403 | +0.27 | +4.74 | +9.66 |
| Cl3 | -151.064 | -0.06 | +5.76 | +8.23 |
| Cl4 | -151.385 | +0.26 | +5.14 | +8.84 |
| Cl5 | -151.082 | -0.05 | +5.87 | +9.13 |
| Cl6 | -151.321 | +0.19 | +5.79 | +9.21 |
| Cl7 | -150.863 | -0.27 | +6.26 | +7.52 |
| Cl8 | -151.289 | +0.16 | +4.56 | +9.38 |
| Cl9 | -151.354 | +0.23 | +4.63 | +9.52 |
| Cl10 | -151.400 | +0.27 | +4.77 | +9.66 |
| Cl11 | -151.364 | +0.24 | +4.65 | +9.54 |
| Cl12 | -151.411 | +0.28 | +4.78 | +9.68 |
| Cl13 | -150.821 | -0.31 | +6.30 | +7.48 |
| Cl14 | -151.167 | +0.04 | +6.88 | +8.76 |
| Cl15 | -151.076 | -0.05 | +5.78 | +8.99 |
| Cl16 | -151.473 | +0.34 | +5.36 | +9.48 |
| Cl17 | -150.976 | -0.15 | +7.04 | +7.51 |
| Cl18 | -151.254 | +0.13 | +6.13 | +8.05 |
| Cl19 | -151.434 | +0.31 | +4.70 | +9.68 |
| Cl20 | -151.179 | +0.05 | +6.80 | +8.80 |
| Cl21 | -151.045 | -0.08 | +7.37 | +8.61 |
| Cl22 | -151.028 | -0.10 | +7.36 | +8.60 |
| Cl23 | -151.146 | +0.02 | +6.80 | +8.66 |
| Cl24 | -151.145 | +0.02 | +6.78 | +8.64 |
| Cl25 | -151.436 | +0.31 | +4.74 | +9.68 |
| Cl26 | -150.854 | -0.27 | +6.71 | +7.06 |
| Cl27 | -150.970 | -0.16 | +7.23 | +7.96 |
| Cl28 | -151.052 | -0.08 | +7.12 | +7.57 |
| Cl29 | -151.028 | -0.10 | +5.72 | +8.49 |
| Cl30 | -151.322 | +0.19 | +5.78 | +8.54 |
| Cl31 | -150.986 | -0.14 | +7.28 | +8.34 |
| Cl32 | -150.858 | -0.27 | +6.75 | +7.05 |
| Cl33 | -150.907 | -0.22 | +6.30 | +7.36 |
| Cl34 | -150.911 | -0.22 | +6.19 | +7.28 |
| Cl35 | -150.825 | -0.30 | +6.86 | +7.31 |
| Cl36 | -150.788 | -0.34 | +6.78 | +7.23 |

The Madelung potentials are Ewald sums over point charges at the other nuclei. A higher one binds electrons more tightly, but it leaves out the atom's own charge and the shapes of its neighbours, so it need not follow small shifts. Their energy, E = ½ Σ qV, is -3.45 eV per atom with the Bader charges and -6.49 with the nominal ones.

### Ordering F3-358 (P1)

The cell has 60 atoms, and these vectors in Å, which fix the axes x, y and z and all fractional coordinates: a₁ = (10.7285, 0.0000, 0.0000); a₂ = (-0.0116, 11.0228, 0.0000); a₃ = (-5.3415, -5.5005, 16.2818). The density is that of r²SCAN+rVV10 in VASP at 600 eV, on a 3×3×2 mesh of k-points, and is tabulated on a grid of 160×160×270 points. A Hubbard U − J of 5.7 eV on the f shell of Eu is added, as calculated in VASP for this composition, chosen within the range tried to match HSE06's gap, and the structure is kept as it was relaxed, without a U and with the relaxation's own spins. That relaxation ended with no gap. The spins are in the lowest collinear order that was found for a cell of 60 atoms, with all parallel.

```
       N       E                     dE             d eps       ncg     rms          rms(c)
DAV:   1     0.812416242053E+04    0.81242E+04   -0.24373E+05 15000   0.172E+03
DAV:   2     0.114426138511E+04   -0.69799E+04   -0.65741E+04 15180   0.575E+02
DAV:   3    -0.927927565976E+03   -0.20722E+04   -0.19397E+04 23130   0.325E+02
DAV:   4    -0.122623789311E+04   -0.29831E+03   -0.29405E+03 23805   0.145E+02
DAV:   5    -0.124692538218E+04   -0.20687E+02   -0.20539E+02 24735   0.450E+01
DAV:   6    -0.124819753252E+04   -0.12722E+01   -0.12670E+01 23775   0.115E+01    0.754E+01
DAV:   7    -0.109805301973E+04    0.15014E+03   -0.38535E+01 20640   0.315E+01    0.532E+01
DAV:   8    -0.109320825239E+04    0.48448E+01   -0.22507E+01 24750   0.169E+01    0.398E+01
DAV:   9    -0.109272938173E+04    0.47887E+00   -0.62677E+00 24075   0.599E+00    0.373E+01
DAV:  10    -0.109316650022E+04   -0.43712E+00   -0.19999E+00 24765   0.346E+00    0.258E+01
DAV:  11    -0.109433215736E+04   -0.11657E+01   -0.74784E+00 21600   0.465E+00    0.331E+01
DAV:  12    -0.109403906745E+04    0.29309E+00   -0.67559E-01 21930   0.193E+00    0.299E+01
DAV:  13    -0.109490808002E+04   -0.86901E+00   -0.11407E+00 25815   0.158E+00    0.282E+01
DAV:  14    -0.109493603472E+04   -0.27955E-01   -0.91975E-01 23430   0.283E+00    0.240E+01
DAV:  15    -0.109329189121E+04    0.16441E+01   -0.85077E-01 22815   0.601E+00    0.219E+01
DAV:  16    -0.109260400607E+04    0.68789E+00   -0.94834E+00 23130   0.416E+00    0.153E+01
DAV:  17    -0.109306256402E+04   -0.45856E+00   -0.46917E-01 20730   0.307E+00    0.149E+01
DAV:  18    -0.109381342710E+04   -0.75086E+00   -0.41578E-01 22440   0.352E+00    0.135E+01
DAV:  19    -0.109315915879E+04    0.65427E+00   -0.81464E+00 20595   0.104E+01    0.672E+00
DAV:  20    -0.109311893190E+04    0.40227E-01   -0.36976E-01 22755   0.131E+00    0.877E+00
DAV:  21    -0.109309033648E+04    0.28595E-01   -0.34214E-02 26265   0.592E-01    0.963E+00
DAV:  22    -0.109340580008E+04   -0.31546E+00   -0.51474E-02 21690   0.132E+00    0.783E+00
DAV:  23    -0.109362859365E+04   -0.22279E+00   -0.19472E-01 20865   0.364E+00    0.662E+00
DAV:  24    -0.109338342546E+04    0.24517E+00   -0.11811E-01 21480   0.174E+00    0.832E+00
DAV:  25    -0.109332427760E+04    0.59148E-01   -0.69941E-02 22110   0.142E+00    0.766E+00
DAV:  26    -0.109323932491E+04    0.84953E-01   -0.26867E-02 23610   0.690E-01    0.721E+00
DAV:  27    -0.109325142484E+04   -0.12100E-01   -0.64864E-03 22410   0.507E-01    0.723E+00
DAV:  28    -0.109324500704E+04    0.64178E-02   -0.13017E-03 21990   0.122E-01    0.722E+00
DAV:  29    -0.109310881847E+04    0.13619E+00   -0.42144E-02 20970   0.184E+00    0.608E+00
DAV:  30    -0.109286616510E+04    0.24265E+00   -0.14338E-01 22185   0.231E+00    0.468E+00
DAV:  31    -0.109285219827E+04    0.13967E-01   -0.53765E-02 21225   0.425E-01    0.498E+00
DAV:  32    -0.109285242176E+04   -0.22350E-03   -0.54831E-03 24030   0.262E-01    0.493E+00
DAV:  33    -0.109285203214E+04    0.38963E-03   -0.19690E-03 22800   0.957E-02    0.513E+00
DAV:  34    -0.109286388383E+04   -0.11852E-01   -0.79562E-04 21285   0.126E-01    0.487E+00
DAV:  35    -0.109287253600E+04   -0.86522E-02   -0.20362E-03 23265   0.257E-01    0.463E+00
DAV:  36    -0.109280937824E+04    0.63158E-01   -0.82879E-03 22275   0.366E-01    0.561E+00
DAV:  37    -0.109282366228E+04   -0.14284E-01   -0.46476E-01 21240   0.822E-01    0.714E+00
DAV:  38    -0.109281662202E+04    0.70403E-02   -0.14172E-02 18615   0.316E-01    0.608E+00
DAV:  39    -0.109280240039E+04    0.14222E-01   -0.60834E-03 22620   0.124E-01    0.529E+00
DAV:  40    -0.109281008020E+04   -0.76798E-02   -0.26514E-03 18705   0.936E-02    0.579E+00
DAV:  41    -0.109280607240E+04    0.40078E-02   -0.62217E-04 18960   0.506E-02    0.599E+00
DAV:  42    -0.109280645995E+04   -0.38756E-03   -0.17973E-04 15750   0.438E-02    0.587E+00
DAV:  43    -0.109280880179E+04   -0.23418E-02   -0.38403E-04 14010   0.549E-02    0.571E+00
DAV:  44    -0.109283888788E+04   -0.30086E-01   -0.31699E-03 21255   0.283E-01    0.594E+00
DAV:  45    -0.109290592092E+04   -0.67033E-01   -0.66522E-02 22680   0.906E-01    0.588E+00
DAV:  46    -0.109303278147E+04   -0.12686E+00   -0.47879E-02 23250   0.918E-01    0.747E+00
DAV:  47    -0.109312596350E+04   -0.93182E-01   -0.38669E-02 23940   0.932E-01    0.864E+00
DAV:  48    -0.109316665262E+04   -0.40689E-01   -0.17456E-02 24360   0.447E-01    0.961E+00
DAV:  49    -0.109320008897E+04   -0.33436E-01   -0.96379E-03 22245   0.508E-01    0.100E+01
DAV:  50    -0.109322860651E+04   -0.28518E-01   -0.37834E-02 22605   0.216E-01    0.989E+00
DAV:  51    -0.109327878123E+04   -0.50175E-01   -0.30412E-02 21060   0.472E-01    0.920E+00
DAV:  52    -0.109336811535E+04   -0.89334E-01   -0.13404E-01 22065   0.806E-01    0.100E+01
DAV:  53    -0.109335569796E+04    0.12417E-01   -0.90232E-03 19380   0.222E-01    0.104E+01
DAV:  54    -0.109334200108E+04    0.13697E-01   -0.25570E-03 23880   0.145E-01    0.102E+01
DAV:  55    -0.109334305529E+04   -0.10542E-02   -0.12449E-03 18000   0.225E-01    0.107E+01
DAV:  56    -0.109337561680E+04   -0.32562E-01   -0.91426E-03 20040   0.942E-01    0.929E+00
DAV:  57    -0.109349820434E+04   -0.12259E+00   -0.10194E-01 20475   0.311E+00    0.712E+00
DAV:  58    -0.109350050727E+04   -0.23029E-02   -0.63440E-02 22845   0.976E-01    0.793E+00
DAV:  59    -0.109351776378E+04   -0.17257E-01   -0.75786E-03 25395   0.388E-01    0.764E+00
DAV:  60    -0.109353719791E+04   -0.19434E-01   -0.74778E-03 21180   0.105E+00    0.669E+00
DAV:  61    -0.109353778277E+04   -0.58486E-03   -0.21101E-02 21090   0.151E+00    0.519E+00
DAV:  62    -0.109355573741E+04   -0.17955E-01   -0.47379E-02 21555   0.202E+00    0.444E+00
DAV:  63    -0.109355766440E+04   -0.19270E-02   -0.24484E-02 20655   0.252E-01    0.492E+00
DAV:  64    -0.109355609305E+04    0.15713E-02   -0.24198E-03 22965   0.155E-01    0.487E+00
DAV:  65    -0.109356016539E+04   -0.40723E-02   -0.18390E-03 18450   0.262E-01    0.521E+00
DAV:  66    -0.109356015416E+04    0.11235E-04   -0.58122E-04 20670   0.360E-02    0.514E+00
DAV:  67    -0.109356888341E+04   -0.87292E-02   -0.24811E-03 19530   0.317E-01    0.541E+00
DAV:  68    -0.109356667529E+04    0.22081E-02   -0.60201E-04 19275   0.111E-01    0.528E+00
DAV:  69    -0.109356079458E+04    0.58807E-02   -0.17588E-03 18570   0.265E-01    0.514E+00
DAV:  70    -0.109355616131E+04    0.46333E-02   -0.26914E-03 22110   0.216E-01    0.515E+00
DAV:  71    -0.109355845538E+04   -0.22941E-02   -0.15356E-03 19230   0.172E-01    0.541E+00
DAV:  72    -0.109354690008E+04    0.11555E-01   -0.75074E-03 20730   0.574E-01    0.474E+00
DAV:  73    -0.109354855908E+04   -0.16590E-02   -0.18121E-03 20415   0.767E-02    0.496E+00
DAV:  74    -0.109354606261E+04    0.24965E-02   -0.35683E-04 17985   0.562E-02    0.489E+00
DAV:  75    -0.109354238399E+04    0.36786E-02   -0.43973E-04 18030   0.450E-02    0.510E+00
DAV:  76    -0.109354670686E+04   -0.43229E-02   -0.55513E-04 19650   0.112E-01    0.470E+00
DAV:  77    -0.109354101864E+04    0.56882E-02   -0.47725E-03 20655   0.370E-01    0.388E+00
DAV:  78    -0.109354124606E+04   -0.22742E-03   -0.14290E-03 20100   0.683E-02    0.413E+00
DAV:  79    -0.109353959989E+04    0.16462E-02   -0.15497E-03 18990   0.113E-01    0.397E+00
DAV:  80    -0.109353933667E+04    0.26322E-03   -0.22348E-03 21660   0.825E-02    0.402E+00
DAV:  81    -0.109353906650E+04    0.27017E-03   -0.19170E-03 16830   0.884E-02    0.424E+00
DAV:  82    -0.109356193995E+04   -0.22873E-01   -0.63193E-02 19890   0.734E-01    0.381E+00
DAV:  83    -0.109355894632E+04    0.29936E-02   -0.51653E-03 20580   0.156E-01    0.357E+00
DAV:  84    -0.109355745464E+04    0.14917E-02   -0.28895E-03 22725   0.166E-01    0.362E+00
DAV:  85    -0.109355059136E+04    0.68633E-02   -0.22740E-02 22335   0.282E-01    0.333E+00
DAV:  86    -0.109353979237E+04    0.10799E-01   -0.31590E-02 21945   0.587E-01    0.248E+00
DAV:  87    -0.109353983629E+04   -0.43922E-04   -0.22133E-02 22050   0.254E-01    0.820E-01
DAV:  88    -0.109354175019E+04   -0.19139E-02   -0.30057E-03 22875   0.128E-01    0.852E-01
DAV:  89    -0.109354284575E+04   -0.10956E-02   -0.36438E-03 18855   0.156E-01    0.872E-01
DAV:  90    -0.109354245578E+04    0.38997E-03   -0.43107E-03 18600   0.126E-01    0.779E-01
DAV:  91    -0.109354324543E+04   -0.78966E-03   -0.43354E-03 19515   0.124E-01    0.853E-01
DAV:  92    -0.109354363922E+04   -0.39378E-03   -0.33819E-03 20730   0.140E-01    0.117E+00
DAV:  93    -0.109354394267E+04   -0.30345E-03   -0.89242E-04 17445   0.603E-02    0.117E+00
DAV:  94    -0.109354412065E+04   -0.17798E-03   -0.39358E-04 14430   0.377E-02    0.118E+00
DAV:  95    -0.109354439519E+04   -0.27454E-03   -0.12156E-03 14745   0.649E-02    0.123E+00
DAV:  96    -0.109354450876E+04   -0.11358E-03   -0.80104E-04 19650   0.520E-02    0.128E+00
DAV:  97    -0.109354502838E+04   -0.51961E-03   -0.47558E-03 18510   0.122E-01    0.140E+00
DAV:  98    -0.109354513458E+04   -0.10620E-03   -0.24333E-04 17505   0.523E-02    0.126E+00
DAV:  99    -0.109354512374E+04    0.10836E-04   -0.30135E-05 11775   0.200E-02
   1 F= -.10935451E+04 E0= -.10935223E+04  d E =-.457370E-01  mag=    13.6057
```

This is critic2's table, with the atoms in order of atomic number. Volumes are in bohr³, each of 0.14818 Å³. The last column has the valence electrons in each basin, and the columns cp, ncp and mult, which label the sites, aren't used. Nor are Pop and Lap, the sums of the whole density and its Laplacian, which the cusps spoil.

```
* Integrated atomic properties
# Integrable properties 1 to 4
# Id   cp   ncp   Name  Z   mult     Volume            Pop             Lap          electrons
  1    1    1      Cl   17  --   2.32735623E+02  1.74295483E+01 -2.54229221E+01  7.80610416E+00
  2    2    2      Cl   17  --   2.01396759E+02  1.73401467E+01  6.22636584E+00  7.62816361E+00
  3    3    3      Cl   17  --   2.40455178E+02  1.77223601E+01 -7.28363323E-01  7.81796920E+00
  4    4    4      Cl   17  --   1.99569383E+02  1.72321382E+01 -1.01136015E+00  7.61961249E+00
  5    5    5      Cl   17  --   2.38431788E+02  1.86081811E+01 -6.29471773E-01  7.76506942E+00
  6    6    6      Cl   17  --   2.28494929E+02  1.71951752E+01 -8.93435362E-01  7.71388622E+00
  7    7    7      Cl   17  --   2.03629944E+02  1.73752369E+01  7.66409437E+00  7.62219940E+00
  8    8    8      Cl   17  --   2.01767909E+02  1.87139732E+01  6.75593675E+00  7.62096385E+00
  9    9    9      Cl   17  --   2.22559646E+02  1.74880249E+01  9.76473813E+00  7.66832361E+00
  10   10   10     Cl   17  --   2.20106005E+02  1.74930660E+01 -1.52419220E+01  7.67183936E+00
  11   11   11     Cl   17  --   2.26999611E+02  1.79114255E+01  6.80267454E-01  7.74571615E+00
  12   12   12     Cl   17  --   2.25681739E+02  1.73983668E+01  1.28898036E+00  7.74985148E+00
  13   13   13     Cl   17  --   2.00394463E+02  1.73093556E+01 -3.50205038E+00  7.62943255E+00
  14   14   14     Cl   17  --   2.26341700E+02  1.75034974E+01  3.01637033E-01  7.76748044E+00
  15   15   15     Cl   17  --   2.24984820E+02  1.75358700E+01  1.34831720E+00  7.72311964E+00
  16   16   16     Cl   17  --   2.41186354E+02  1.74927150E+01  7.17899612E-01  7.77574940E+00
  17   17   17     Cl   17  --   2.44287742E+02  1.76298506E+01 -3.30098418E+00  7.80677597E+00
  18   18   18     Cl   17  --   2.18997489E+02  1.75583965E+01  2.07273522E+00  7.74316580E+00
  19   19   19     Cl   17  --   2.30541705E+02  1.74502538E+01  3.50721376E+00  7.77060396E+00
  20   20   20     Cl   17  --   2.47360016E+02  1.74623219E+01  1.41973626E+00  7.78150553E+00
  21   21   21     Cl   17  --   2.49784796E+02  1.73224363E+01  1.86079129E+00  7.78038727E+00
  22   22   22     Cl   17  --   2.46190709E+02  1.73670392E+01 -7.78235877E-01  7.77813839E+00
  23   23   23     Cl   17  --   2.47508047E+02  1.76601134E+01 -2.35526533E+00  7.81700978E+00
  24   24   24     Cl   17  --   2.45982120E+02  1.88794488E+01 -2.59762220E+00  7.81724479E+00
  25   25   25     Cl   17  --   2.38515392E+02  1.74412978E+01 -1.93259800E+00  7.77818758E+00
  26   26   26     Cl   17  --   2.44070155E+02  1.74854443E+01 -2.38914412E+00  7.80999485E+00
  27   27   27     Cl   17  --   2.17752057E+02  1.74699679E+01 -2.24101589E+00  7.66911993E+00
  28   28   28     Cl   17  --   2.45779136E+02  1.75389013E+01  4.10987748E-01  7.80716062E+00
  29   29   29     Cl   17  --   2.03153135E+02  1.73914717E+01  6.78371224E-01  7.60542710E+00
  30   30   30     Cl   17  --   2.34471967E+02  1.76696796E+01  5.58898280E-01  7.75728969E+00
  31   31   31     Cl   17  --   2.54285845E+02  1.76448172E+01 -6.32477370E+00  7.81145595E+00
  32   32   32     Cl   17  --   2.45059104E+02  1.75934637E+01  4.87195626E-01  7.81107527E+00
  33   33   33     Cl   17  --   2.28268705E+02  1.82622132E+01  6.59779062E-01  7.72536772E+00
  34   34   34     Cl   17  --   2.30827748E+02  1.76958136E+01  1.14575162E+00  7.72236051E+00
  35   35   35     Cl   17  --   2.29117272E+02  1.75472819E+01  1.20436571E+01  7.72591459E+00
  36   36   36     Cl   17  --   2.31094565E+02  1.74446045E+01  1.19665672E+01  7.72320634E+00
  37   37   37     Ca   20  --   8.76021294E+01  1.90882167E+01 -4.24806115E+00  8.41896954E+00
  38   38   38     Ca   20  --   8.94531518E+01  1.81236092E+01  9.57778668E-01  8.40830763E+00
  39   39   39     Sr   38  --   1.24323241E+02  3.63868278E+01 -2.60650230E+00  8.39048264E+00
  40   40   40     Sr   38  --   1.22793764E+02  3.75062238E+01 -2.18686077E+00  8.39328034E+00
  41   41   41     Cs   55  --   2.65658513E+02  5.20685579E+01 -1.78186055E+00  8.12059507E+00
  42   42   42     Cs   55  --   2.69332014E+02  5.24016162E+01 -1.61393890E+00  8.11582265E+00
  43   43   43     Cs   55  --   2.64944420E+02  5.85275222E+01 -5.09043305E+00  8.11857075E+00
  44   44   44     Cs   55  --   2.68435171E+02  8.28290490E+01  2.05836917E+01  8.12007607E+00
  45   45   45     Cs   55  --   2.63748720E+02  5.21989156E+01  3.44399892E-01  8.12218998E+00
  46   46   46     Cs   55  --   2.68465985E+02  5.18832555E+01  3.26959358E-01  8.11851483E+00
  47   47   47     Cs   55  --   2.66918525E+02  5.19664011E+01 -8.08029783E-02  8.12107639E+00
  48   48   48     Cs   55  --   2.64470600E+02  6.49202123E+01  7.46283516E+00  8.12445548E+00
  49   49   49     Cs   55  --   2.63485514E+02  5.19265760E+01  1.03199721E+00  8.11952818E+00
  50   50   50     Cs   55  --   2.61651344E+02  5.51798000E+01  1.20227584E+00  8.12115172E+00
  51   51   51     Cs   55  --   2.64369377E+02  5.36094612E+01 -3.23673389E+00  8.12472003E+00
  52   52   52     Cs   55  --   2.63811709E+02  5.19774572E+01  2.15312092E+00  8.11916012E+00
  53   53   53     Eu   63  --   1.28598014E+02  6.99695711E+01  1.79143871E+01  1.53152645E+01
  54   54   54     Eu   63  --   1.25316083E+02  5.94367693E+01 -3.17926692E-01  1.53083249E+01
  55   55   55     Hg   80  --   1.36268660E+02  7.26709287E+01  5.10494846E-01  1.90922404E+01
  56   56   56     Hg   80  --   1.37397006E+02  8.01641698E+01 -1.16463682E+01  1.91240565E+01
  57   57   57     Hg   80  --   1.34814789E+02  7.31565143E+01  3.37844669E+00  1.90891191E+01
  58   58   58     Hg   80  --   1.37336286E+02  8.31312272E+01 -2.83876302E+01  1.91132268E+01
  59   59   59     Pb   82  --   1.56938816E+02  8.41712699E+01  1.27274884E+00  1.46700364E+01
  60   60   60     Pb   82  --   1.59676094E+02  7.55468149E+01  1.84722568E+00  1.46639570E+01
------------------------------------------------------------------------------------------------
  Sum                            1.29935935E+04  2.02310486E+03  3.85387278E-11  5.46000000E+02
```

critic2 took 16.5 s, reading the grids included, with 16 threads (AMD EPYC).

The basins hold 546.000 of the cell's 546 valence electrons, and fill 1925.45 of its 1925.45 Å³. An atom's charge is the valence count that the calculation gives it, less the electrons N in its basin. Its radius is that of a sphere of the basin's volume.

The moments are sums of VASP's spin density in soft-edged spheres round the atoms, as large as can be without overlapping (radii Eu 1.24 Å). They miss the spin between the spheres, so they can lie below VASP's projected moments.

| Site | Atoms | Fractional position | Valence | N | Charge (e) | Volume (Å³) | Radius (Å) | Moment in a sphere (μB) |
| --- | --- | --- | --- | --- | --- | --- | --- | --- |
| Cs1 | 1 | 0.009 0.499 0.016 | 9 | 8.121 | +0.879 | 39.37 | 2.11 | 0.00 |
| Cs2 | 1 | 0.005 0.009 0.008 | 9 | 8.116 | +0.884 | 39.91 | 2.12 | 0.00 |
| Cs3 | 1 | 0.170 0.189 0.330 | 9 | 8.119 | +0.881 | 39.26 | 2.11 | 0.00 |
| Cs4 | 1 | 0.506 0.030 0.011 | 9 | 8.120 | +0.880 | 39.78 | 2.12 | 0.00 |
| Cs5 | 1 | 0.330 0.803 0.656 | 9 | 8.122 | +0.878 | 39.08 | 2.11 | 0.00 |
| Cs6 | 1 | 0.333 0.347 0.662 | 9 | 8.118 | +0.882 | 39.78 | 2.12 | 0.00 |
| Cs7 | 1 | 0.514 0.503 0.020 | 9 | 8.121 | +0.879 | 39.55 | 2.11 | 0.00 |
| Cs8 | 1 | 0.825 0.363 0.655 | 9 | 8.124 | +0.876 | 39.19 | 2.11 | 0.00 |
| Cs9 | 1 | 0.661 0.190 0.328 | 9 | 8.120 | +0.880 | 39.04 | 2.10 | 0.00 |
| Cs10 | 1 | 0.662 0.639 0.330 | 9 | 8.121 | +0.879 | 38.77 | 2.10 | 0.00 |
| Cs11 | 1 | 0.821 0.800 0.649 | 9 | 8.125 | +0.875 | 39.18 | 2.11 | 0.00 |
| Cs12 | 1 | 0.171 0.641 0.331 | 9 | 8.119 | +0.881 | 39.09 | 2.11 | 0.00 |
| Sr1 | 1 | 0.165 0.162 0.830 | 10 | 8.390 | +1.610 | 18.42 | 1.64 | 0.00 |
| Sr2 | 1 | 0.500 0.998 0.495 | 10 | 8.393 | +1.607 | 18.20 | 1.63 | 0.00 |
| Ca1 | 1 | 0.339 0.837 0.171 | 10 | 8.419 | +1.581 | 12.98 | 1.46 | 0.00 |
| Ca2 | 1 | 0.670 0.664 0.835 | 10 | 8.408 | +1.592 | 13.26 | 1.47 | 0.00 |
| Eu1 | 1 | 0.664 0.162 0.830 | 17 | 15.315 | +1.685 | 19.06 | 1.66 | +6.72 |
| Eu2 | 1 | 0.998 0.000 0.497 | 17 | 15.308 | +1.692 | 18.57 | 1.64 | +6.69 |
| Hg1 | 1 | 0.335 0.335 0.168 | 20 | 19.092 | +0.908 | 20.19 | 1.69 | 0.00 |
| Hg2 | 1 | 0.837 0.335 0.170 | 20 | 19.124 | +0.876 | 20.36 | 1.69 | +0.01 |
| Hg3 | 1 | 0.498 0.498 0.497 | 20 | 19.089 | +0.911 | 19.98 | 1.68 | 0.00 |
| Hg4 | 1 | 0.999 0.498 0.496 | 20 | 19.113 | +0.887 | 20.35 | 1.69 | +0.01 |
| Pb1 | 1 | 0.836 0.837 0.170 | 16 | 14.670 | +1.330 | 23.26 | 1.77 | 0.00 |
| Pb2 | 1 | 0.169 0.665 0.839 | 16 | 14.664 | +1.336 | 23.66 | 1.78 | 0.00 |
| Cl1 | 1 | 0.430 0.235 0.853 | 7 | 7.806 | -0.806 | 34.49 | 2.02 | -0.01 |
| Cl2 | 1 | 0.583 0.334 0.167 | 7 | 7.628 | -0.628 | 29.84 | 1.92 | 0.00 |
| Cl3 | 1 | 0.486 0.917 0.329 | 7 | 7.818 | -0.818 | 35.63 | 2.04 | 0.00 |
| Cl4 | 1 | 0.417 0.415 0.331 | 7 | 7.620 | -0.620 | 29.57 | 1.92 | 0.00 |
| Cl5 | 1 | 0.205 0.750 0.008 | 7 | 7.765 | -0.765 | 35.33 | 2.04 | 0.00 |
| Cl6 | 1 | 0.241 0.253 0.005 | 7 | 7.714 | -0.714 | 33.86 | 2.01 | 0.00 |
| Cl7 | 1 | 0.250 0.498 0.495 | 7 | 7.622 | -0.622 | 30.17 | 1.93 | 0.00 |
| Cl8 | 1 | 0.088 0.337 0.171 | 7 | 7.621 | -0.621 | 29.90 | 1.93 | 0.00 |
| Cl9 | 1 | 0.838 0.092 0.168 | 7 | 7.668 | -0.668 | 32.98 | 1.99 | 0.00 |
| Cl10 | 1 | 0.835 0.580 0.173 | 7 | 7.672 | -0.672 | 32.62 | 1.98 | 0.00 |
| Cl11 | 1 | 0.332 0.083 0.168 | 7 | 7.746 | -0.746 | 33.64 | 2.00 | 0.00 |
| Cl12 | 1 | 0.340 0.590 0.171 | 7 | 7.750 | -0.750 | 33.44 | 2.00 | 0.00 |
| Cl13 | 1 | 0.744 0.496 0.495 | 7 | 7.629 | -0.629 | 29.70 | 1.92 | 0.00 |
| Cl14 | 1 | 0.906 0.715 0.821 | 7 | 7.768 | -0.768 | 33.54 | 2.00 | 0.00 |
| Cl15 | 1 | 0.766 0.250 0.001 | 7 | 7.723 | -0.723 | 33.34 | 2.00 | -0.01 |
| Cl16 | 1 | 0.791 0.743 0.998 | 7 | 7.776 | -0.776 | 35.74 | 2.04 | 0.00 |
| Cl17 | 1 | 0.524 0.077 0.666 | 7 | 7.807 | -0.807 | 36.20 | 2.05 | -0.01 |
| Cl18 | 1 | 0.576 0.584 0.667 | 7 | 7.743 | -0.743 | 32.45 | 1.98 | 0.00 |
| Cl19 | 1 | 0.560 0.826 0.128 | 7 | 7.771 | -0.771 | 34.16 | 2.01 | 0.00 |
| Cl20 | 1 | 0.434 0.612 0.846 | 7 | 7.782 | -0.782 | 36.65 | 2.06 | 0.00 |
| Cl21 | 1 | 0.097 0.410 0.828 | 7 | 7.780 | -0.780 | 37.01 | 2.07 | 0.00 |
| Cl22 | 1 | 0.229 0.916 0.837 | 7 | 7.778 | -0.778 | 36.48 | 2.06 | 0.00 |
| Cl23 | 1 | 0.716 0.412 0.829 | 7 | 7.817 | -0.817 | 36.68 | 2.06 | -0.01 |
| Cl24 | 1 | 0.619 0.912 0.836 | 7 | 7.817 | -0.817 | 36.45 | 2.06 | -0.01 |
| Cl25 | 1 | 0.114 0.853 0.209 | 7 | 7.778 | -0.778 | 35.34 | 2.04 | 0.00 |
| Cl26 | 1 | 0.221 0.974 0.450 | 7 | 7.810 | -0.810 | 36.17 | 2.05 | -0.01 |
| Cl27 | 1 | 0.084 0.581 0.658 | 7 | 7.669 | -0.669 | 32.27 | 1.97 | 0.00 |
| Cl28 | 1 | 0.148 0.076 0.661 | 7 | 7.807 | -0.807 | 36.42 | 2.06 | -0.01 |
| Cl29 | 1 | 0.918 0.416 0.336 | 7 | 7.605 | -0.605 | 30.10 | 1.93 | 0.00 |
| Cl30 | 1 | 0.839 0.921 0.337 | 7 | 7.757 | -0.757 | 34.75 | 2.02 | -0.01 |
| Cl31 | 1 | 0.903 0.089 0.816 | 7 | 7.811 | -0.811 | 37.68 | 2.08 | -0.01 |
| Cl32 | 1 | 0.779 0.033 0.551 | 7 | 7.811 | -0.811 | 36.31 | 2.05 | -0.01 |
| Cl33 | 1 | 0.500 0.742 0.496 | 7 | 7.725 | -0.725 | 33.83 | 2.01 | 0.00 |
| Cl34 | 1 | 0.497 0.256 0.500 | 7 | 7.722 | -0.722 | 34.21 | 2.01 | 0.00 |
| Cl35 | 1 | 0.994 0.748 0.494 | 7 | 7.726 | -0.726 | 33.95 | 2.01 | -0.01 |
| Cl36 | 1 | 0.003 0.250 0.499 | 7 | 7.723 | -0.723 | 34.24 | 2.01 | -0.01 |

For an error bar the charges were found again in r²SCAN+U with lighter settings: 500 eV, a 1×1×1 mesh, a grid of 128×144×216 points and no rVV10.

```
* Integrated atomic properties
# Integrable properties 1 to 4
# Id   cp   ncp   Name  Z   mult     Volume            Pop             Lap          electrons
  1    1    1      Cl   17  --   2.32294445E+02  1.84068256E+01 -1.16810775E+00  7.80845376E+00
  2    2    2      Cl   17  --   2.00824984E+02  1.77124041E+01  5.99030650E+00  7.62210573E+00
  3    3    3      Cl   17  --   2.40094229E+02  2.01762398E+01 -2.70814906E+00  7.81881233E+00
  4    4    4      Cl   17  --   1.99099059E+02  1.68943249E+01  6.97997083E-01  7.61858588E+00
  5    5    5      Cl   17  --   2.38029219E+02  1.74658204E+01 -7.90705659E-01  7.76604451E+00
  6    6    6      Cl   17  --   2.28244140E+02  1.74827730E+01  1.21679335E+00  7.71775972E+00
  7    7    7      Cl   17  --   2.02692245E+02  1.81857896E+01  7.14819644E+00  7.60847288E+00
  8    8    8      Cl   17  --   2.01102712E+02  1.71442995E+01  8.21063718E+00  7.61465880E+00
  9    9    9      Cl   17  --   2.22724365E+02  1.75002608E+01  3.63176441E-01  7.65672252E+00
  10   10   10     Cl   17  --   2.20176220E+02  1.74035517E+01 -7.96707386E-01  7.66003610E+00
  11   11   11     Cl   17  --   2.27836966E+02  1.72540373E+01  5.88997120E+00  7.75532733E+00
  12   12   12     Cl   17  --   2.26428412E+02  1.75635252E+01  3.53599065E+00  7.75939628E+00
  13   13   13     Cl   17  --   1.99524003E+02  1.71596123E+01  3.21459639E+00  7.61631525E+00
  14   14   14     Cl   17  --   2.25700110E+02  1.78058171E+01 -3.89991099E+00  7.76088959E+00
  15   15   15     Cl   17  --   2.24751372E+02  2.02858902E+01 -5.54721823E-01  7.73146184E+00
  16   16   16     Cl   17  --   2.40715221E+02  1.73391816E+01  4.48846299E+00  7.77517155E+00
  17   17   17     Cl   17  --   2.43802832E+02  1.87603666E+01 -6.83830030E+00  7.80639725E+00
  18   18   18     Cl   17  --   2.18609516E+02  1.90533445E+01 -7.08318122E-01  7.74403997E+00
  19   19   19     Cl   17  --   2.29940316E+02  1.78697087E+01 -4.05194176E+00  7.76231732E+00
  20   20   20     Cl   17  --   2.46697030E+02  1.73444025E+01 -2.16008180E+00  7.77542857E+00
  21   21   21     Cl   17  --   2.50047403E+02  1.76251800E+01 -7.04434593E-01  7.77614330E+00
  22   22   22     Cl   17  --   2.46560951E+02  1.76174843E+01  1.91142257E+00  7.77437933E+00
  23   23   23     Cl   17  --   2.48003548E+02  1.73353315E+01 -1.46848658E+00  7.82078596E+00
  24   24   24     Cl   17  --   2.46563054E+02  1.72541280E+01  2.81444836E+00  7.82126896E+00
  25   25   25     Cl   17  --   2.37787483E+02  1.73519160E+01 -3.83169349E-01  7.76996140E+00
  26   26   26     Cl   17  --   2.43409268E+02  1.76503523E+01 -7.44943267E-01  7.81190639E+00
  27   27   27     Cl   17  --   2.17182586E+02  1.71749430E+01 -6.71059999E-01  7.66739573E+00
  28   28   28     Cl   17  --   2.44972920E+02  1.88812586E+01 -1.47641213E+00  7.80540234E+00
  29   29   29     Cl   17  --   2.02730941E+02  1.69987785E+01 -9.03817668E-01  7.60829783E+00
  30   30   30     Cl   17  --   2.33627530E+02  1.72869728E+01 -4.96453142E-01  7.75483361E+00
  31   31   31     Cl   17  --   2.53784757E+02  1.72435991E+01 -3.13357547E+00  7.81355753E+00
  32   32   32     Cl   17  --   2.44523019E+02  1.81829912E+01 -2.75704971E+00  7.81360910E+00
  33   33   33     Cl   17  --   2.29243164E+02  1.92605659E+01  6.45674284E+00  7.73926751E+00
  34   34   34     Cl   17  --   2.31887189E+02  1.78087456E+01  6.24120058E-01  7.73643917E+00
  35   35   35     Cl   17  --   2.30192668E+02  1.73252344E+01  7.30960789E+00  7.74290990E+00
  36   36   36     Cl   17  --   2.32235299E+02  1.72556462E+01  4.34384896E+00  7.74029120E+00
  37   37   37     Ca   20  --   8.80537855E+01  1.74956020E+01 -1.07573059E+00  8.43063440E+00
  38   38   38     Ca   20  --   8.97651014E+01  1.75735886E+01  9.05778521E-01  8.41275412E+00
  39   39   39     Sr   38  --   1.24580030E+02  3.60519802E+01  2.69459685E+00  8.39262494E+00
  40   40   40     Sr   38  --   1.22909700E+02  4.07117645E+01 -5.29194334E-01  8.39329550E+00
  41   41   41     Cs   55  --   2.65815669E+02  5.18830308E+01 -1.32378247E-01  8.11893111E+00
  42   42   42     Cs   55  --   2.69625171E+02  5.25261276E+01 -4.52505326E-01  8.11436057E+00
  43   43   43     Cs   55  --   2.65263891E+02  5.17356727E+01 -8.67300723E-01  8.11658119E+00
  44   44   44     Cs   55  --   2.68445720E+02  5.17126555E+01  2.84884895E-01  8.11798943E+00
  45   45   45     Cs   55  --   2.63984894E+02  5.20032827E+01  5.85009023E-03  8.12062513E+00
  46   46   46     Cs   55  --   2.68748123E+02  5.34800971E+01 -2.22889252E+00  8.11702097E+00
  47   47   47     Cs   55  --   2.67182465E+02  5.16175041E+01  1.55182813E-01  8.11915820E+00
  48   48   48     Cs   55  --   2.64602160E+02  5.04624661E+01  2.98871183E+00  8.12247622E+00
  49   49   49     Cs   55  --   2.63876214E+02  5.10486931E+01  9.26366048E-01  8.11769005E+00
  50   50   50     Cs   55  --   2.61965458E+02  5.34268306E+01 -5.95304241E+00  8.11931528E+00
  51   51   51     Cs   55  --   2.64683224E+02  6.22701673E+01  1.29765360E+00  8.12304755E+00
  52   52   52     Cs   55  --   2.64156614E+02  5.17800646E+01 -2.24189436E+00  8.11722873E+00
  53   53   53     Eu   63  --   1.28243375E+02  6.00400735E+01  2.27985756E+00  1.52804888E+01
  54   54   54     Eu   63  --   1.24857020E+02  5.76266278E+01  2.78805537E+00  1.52620414E+01
  55   55   55     Hg   80  --   1.36974610E+02  7.47331236E+01 -1.45258351E+01  1.91177765E+01
  56   56   56     Hg   80  --   1.37737621E+02  7.26799562E+01 -3.00296297E+00  1.91367217E+01
  57   57   57     Hg   80  --   1.35651251E+02  7.25442870E+01  1.80502692E+00  1.91194794E+01
  58   58   58     Hg   80  --   1.37990799E+02  7.85627871E+01 -1.79155455E+01  1.91365691E+01
  59   59   59     Pb   82  --   1.56389314E+02  7.74869758E+01  1.75965653E+00  1.46469635E+01
  60   60   60     Pb   82  --   1.60052096E+02  7.42749184E+01  3.23368872E+00  1.46713735E+01
------------------------------------------------------------------------------------------------
  Sum                            1.29935935E+04  1.95478958E+03 -1.59605662E-11  5.45999994E+02
```

critic2 took 9.8 s, reading the grids included, with 16 threads (Intel(R) Xeon(R) Processor).

The error bar is the size of the change in each element's mean. It covers the settings, but neither the functional nor the choice of how to divide space.

| Element | First run (e) | Lighter settings (e) | ± |
| --- | --- | --- | --- |
| Cs | +0.880 | +0.881 | 0.002 |
| Sr | +1.608 | +1.607 | 0.001 |
| Ca | +1.586 | +1.578 | 0.008 |
| Eu | +1.688 | +1.729 | 0.041 |
| Hg | +0.895 | +0.872 | 0.023 |
| Pb | +1.333 | +1.341 | 0.008 |
| Cl | -0.738 | -0.738 | 0.000 |

Hirshfeld's rule divides space otherwise. It shares the density at each point among the atoms in proportion to their free, neutral densities, and usually gives smaller charges. Here it was applied to the smooth valence density of the first run.

```
* Integrated atomic properties
# Integrable properties 1 to 4
# Id   cp   ncp   Name  Z   mult     Volume            Pop             Lap          electrons
  1    1    1      Cl   17  --   1.62427089E+02  1.68240153E+01 -1.40145249E+00  7.20620231E+00
  2    2    2      Cl   17  --   1.59291374E+02  1.69249090E+01 -8.95752346E-01  7.21568990E+00
  3    3    3      Cl   17  --   1.64432869E+02  1.70977858E+01 -1.44954740E+00  7.19917004E+00
  4    4    4      Cl   17  --   1.58885015E+02  1.68241005E+01 -8.73806065E-01  7.21434919E+00
  5    5    5      Cl   17  --   1.67912134E+02  1.80354537E+01 -1.33696924E+00  7.19625867E+00
  6    6    6      Cl   17  --   1.65933236E+02  1.66799533E+01 -1.16867345E+00  7.20263010E+00
  7    7    7      Cl   17  --   1.60935977E+02  1.69659690E+01 -8.67545893E-01  7.21560264E+00
  8    8    8      Cl   17  --   1.60130730E+02  1.83062687E+01 -8.76126770E-01  7.21594129E+00
  9    9    9      Cl   17  --   1.67149961E+02  1.70262985E+01 -1.03680810E+00  7.20887701E+00
  10   10   10     Cl   17  --   1.65679148E+02  1.70290654E+01 -1.04586317E+00  7.21022488E+00
  11   11   11     Cl   17  --   1.65651487E+02  1.73805092E+01 -1.20884035E+00  7.21932279E+00
  12   12   12     Cl   17  --   1.64822610E+02  1.68647872E+01 -1.21388511E+00  7.22081443E+00
  13   13   13     Cl   17  --   1.58776081E+02  1.68944361E+01 -8.92917320E-01  7.21727682E+00
  14   14   14     Cl   17  --   1.63582944E+02  1.69333536E+01 -1.31314473E+00  7.20146806E+00
  15   15   15     Cl   17  --   1.64715859E+02  1.70209632E+01 -1.16729848E+00  7.21252627E+00
  16   16   16     Cl   17  --   1.69145429E+02  1.69176859E+01 -1.32670933E+00  7.20482256E+00
  17   17   17     Cl   17  --   1.65744890E+02  1.70179763E+01 -1.42206784E+00  7.20036741E+00
  18   18   18     Cl   17  --   1.61601002E+02  1.70235691E+01 -1.22178360E+00  7.21301366E+00
  19   19   19     Cl   17  --   1.64431782E+02  1.68798798E+01 -1.31376574E+00  7.20423307E+00
  20   20   20     Cl   17  --   1.71185271E+02  1.68869620E+01 -1.32636477E+00  7.21031412E+00
  21   21   21     Cl   17  --   1.71472472E+02  1.67571718E+01 -1.32330575E+00  7.21848292E+00
  22   22   22     Cl   17  --   1.70807512E+02  1.68025076E+01 -1.32398367E+00  7.21697009E+00
  23   23   23     Cl   17  --   1.68292931E+02  1.70395943E+01 -1.42912738E+00  7.20232403E+00
  24   24   24     Cl   17  --   1.67938803E+02  1.82595564E+01 -1.44679954E+00  7.20318636E+00
  25   25   25     Cl   17  --   1.68062541E+02  1.68635648E+01 -1.32922969E+00  7.20451314E+00
  26   26   26     Cl   17  --   1.66064634E+02  1.68729263E+01 -1.41897511E+00  7.20301610E+00
  27   27   27     Cl   17  --   1.65059877E+02  1.70111671E+01 -1.03806154E+00  7.21289891E+00
  28   28   28     Cl   17  --   1.66048061E+02  1.69296558E+01 -1.41785131E+00  7.20344247E+00
  29   29   29     Cl   17  --   1.61396166E+02  1.69916171E+01 -8.45523053E-01  7.20825166E+00
  30   30   30     Cl   17  --   1.65958005E+02  1.71162134E+01 -1.27572309E+00  7.20766573E+00
  31   31   31     Cl   17  --   1.69020279E+02  1.70319252E+01 -1.41888815E+00  7.20401326E+00
  32   32   32     Cl   17  --   1.65444931E+02  1.69816733E+01 -1.42225398E+00  7.20476280E+00
  33   33   33     Cl   17  --   1.64753681E+02  1.77390672E+01 -1.20521697E+00  7.20625247E+00
  34   34   34     Cl   17  --   1.66026725E+02  1.71750233E+01 -1.18927021E+00  7.20554997E+00
  35   35   35     Cl   17  --   1.65961975E+02  1.70299948E+01 -1.16824815E+00  7.21309028E+00
  36   36   36     Cl   17  --   1.66966117E+02  1.69298996E+01 -1.15601677E+00  7.21292306E+00
  37   37   37     Ca   20  --   2.33815789E+02  2.04588613E+01  2.95014238E+00  9.77380697E+00
  38   38   38     Ca   20  --   2.40370520E+02  1.94833129E+01  2.94787921E+00  9.75274334E+00
  39   39   39     Sr   38  --   2.95825260E+02  3.77060871E+01  3.01098447E+00  9.69905675E+00
  40   40   40     Sr   38  --   2.88015091E+02  3.88273307E+01  3.01687370E+00  9.70371352E+00
  41   41   41     Cs   55  --   3.56193437E+02  5.27089630E+01  1.75617360E+00  8.75494608E+00
  42   42   42     Cs   55  --   3.59407573E+02  5.30344894E+01  1.73193514E+00  8.74276513E+00
  43   43   43     Cs   55  --   3.53471939E+02  5.91860410E+01  1.83104636E+00  8.77084941E+00
  44   44   44     Cs   55  --   3.58934094E+02  8.34630520E+01  1.74068717E+00  8.74826930E+00
  45   45   45     Cs   55  --   3.51463809E+02  5.28305050E+01  1.72651655E+00  8.74804935E+00
  46   46   46     Cs   55  --   3.55057253E+02  5.25047450E+01  1.69386871E+00  8.73441369E+00
  47   47   47     Cs   55  --   3.57272464E+02  5.26044587E+01  1.74447902E+00  8.75319312E+00
  48   48   48     Cs   55  --   3.51892594E+02  6.55505831E+01  1.72256432E+00  8.74906315E+00
  49   49   49     Cs   55  --   3.50140774E+02  5.25852321E+01  1.82991609E+00  8.77191360E+00
  50   50   50     Cs   55  --   3.46826087E+02  5.58389539E+01  1.83294008E+00  8.77398027E+00
  51   51   51     Cs   55  --   3.50190993E+02  5.42373208E+01  1.71699779E+00  8.74694028E+00
  52   52   52     Cs   55  --   3.51418229E+02  5.26367048E+01  1.83177891E+00  8.77214579E+00
  53   53   53     Eu   63  --   2.86721894E+02  7.13187905E+01  2.85974577E+00  1.66495758E+01
  54   54   54     Eu   63  --   2.83258900E+02  6.08060055E+01  2.89918417E+00  1.66624280E+01
  55   55   55     Hg   80  --   1.69076894E+02  7.31056297E+01  3.77181514E-01  1.95270785E+01
  56   56   56     Hg   80  --   1.69517756E+02  8.05831933E+01  3.64780055E-01  1.95432107E+01
  57   57   57     Hg   80  --   1.67378295E+02  7.35952809E+01  3.72578629E-01  1.95279807E+01
  58   58   58     Hg   80  --   1.69990304E+02  8.35564586E+01  3.73264877E-01  1.95385229E+01
  59   59   59     Pb   82  --   2.45345815E+02  8.50245760E+01  1.72078542E+00  1.55262543E+01
  60   60   60     Pb   82  --   2.50298122E+02  7.63927900E+01  1.71549266E+00  1.55126505E+01
------------------------------------------------------------------------------------------------
  Sum                            1.29935935E+04  2.02310486E+03 -4.25501012E-09  5.46000000E+02
```

critic2 took 32.2 s, reading the grids included, with 16 threads (AMD EPYC).

| Element | Valence | Mean N | Hirshfeld charge (e) | Bader charge (e) |
| --- | --- | --- | --- | --- |
| Cs | 9 | 8.756 | +0.244 | +0.880 |
| Sr | 10 | 9.701 | +0.299 | +1.608 |
| Ca | 10 | 9.763 | +0.237 | +1.586 |
| Eu | 17 | 16.656 | +0.344 | +1.688 |
| Hg | 20 | 19.534 | +0.466 | +0.895 |
| Pb | 16 | 15.520 | +0.480 | +1.333 |
| Cl | 7 | 7.209 | -0.209 | -0.738 |

The nominal charges are oxidation states that were assumed with the composition, and not calculated, so they need not be this structure's. Against them the mean Bader charges are Cs +0.88 for +1 (88%), Sr +1.61 for +2 (80%), Ca +1.59 for +2 (79%), Eu +1.69 for +2 (84%), Hg +0.90 for +2 (45%), Pb +1.33 for +2 (67%) and Cl -0.74 for -1 (74%).

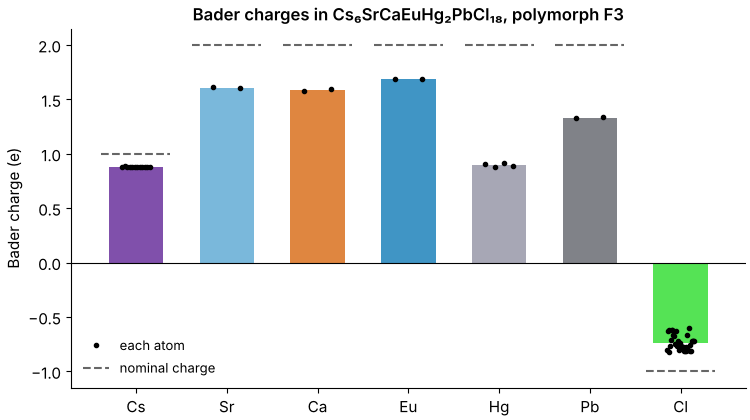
Ordering F3-358 (P1). The Bader charge of each atom (dots) and each element's mean (bars), with the assumed nominal charges (dashed).

Neighbours are pairs with no third atom in the sphere that they span, and within 1.2 times either atom's nearest distance, with each distance scaled by the two covalent radii. A contact with under a fifth of the density of the densest one between the same elements is left out, as is one whose line dips twice. Along each pair's straight line the density of all electrons was interpolated, and its least value found. That lies close to the bond critical point of an unbent bond. It is low where closed shells touch, and higher where electrons are shared. Its place divides the distance into two radii.

| Pair | Distance (Å) | In the cell | Least density (e/Å³) | First radius (Å) | Second radius (Å) |
| --- | --- | --- | --- | --- | --- |
| Hg4–Cl29 | 2.618 | 1 | 0.361 | 1.31 | 1.31 |
| Hg4–Cl27 | 2.638 | 1 | 0.348 | 1.32 | 1.32 |
| Hg3–Cl7 | 2.641 | 1 | 0.343 | 1.32 | 1.32 |
| Hg1–Cl4 | 2.647 | 1 | 0.340 | 1.32 | 1.32 |
| Hg1–Cl8 | 2.657 | 1 | 0.331 | 1.33 | 1.33 |
| Hg3–Cl13 | 2.657 | 1 | 0.332 | 1.33 | 1.33 |
| Hg1–Cl6 | 2.664 | 1 | 0.328 | 1.33 | 1.33 |
| Hg2–Cl9 | 2.670 | 1 | 0.325 | 1.33 | 1.33 |
| Hg1–Cl2 | 2.674 | 1 | 0.320 | 1.34 | 1.34 |
| Hg2–Cl10 | 2.675 | 1 | 0.322 | 1.34 | 1.34 |
| Hg3–Cl34 | 2.682 | 1 | 0.316 | 1.34 | 1.34 |
| Hg2–Cl8 | 2.686 | 1 | 0.311 | 1.34 | 1.34 |
| Hg3–Cl33 | 2.693 | 1 | 0.309 | 1.35 | 1.35 |
| Hg2–Cl29 | 2.702 | 1 | 0.301 | 1.35 | 1.35 |
| Hg4–Cl7 | 2.703 | 1 | 0.299 | 1.35 | 1.35 |
| Hg3–Cl4 | 2.706 | 1 | 0.298 | 1.35 | 1.35 |
| Hg2–Cl2 | 2.712 | 1 | 0.295 | 1.36 | 1.36 |
| Hg4–Cl13 | 2.728 | 1 | 0.285 | 1.36 | 1.36 |
| Hg2–Cl15 | 2.750 | 1 | 0.275 | 1.38 | 1.38 |
| Hg4–Cl36 | 2.756 | 1 | 0.271 | 1.38 | 1.38 |
| Hg3–Cl18 | 2.763 | 1 | 0.267 | 1.38 | 1.38 |
| Hg4–Cl35 | 2.767 | 1 | 0.265 | 1.38 | 1.38 |
| Hg1–Cl11 | 2.773 | 1 | 0.261 | 1.39 | 1.39 |
| Hg1–Cl12 | 2.795 | 1 | 0.251 | 1.40 | 1.40 |
| Eu1–Cl1 | 2.744 | 1 | 0.271 | 1.37 | 1.37 |
| Eu2–Cl30 | 2.744 | 1 | 0.271 | 1.37 | 1.37 |
| Eu2–Cl36 | 2.746 | 1 | 0.269 | 1.37 | 1.37 |
| Eu1–Cl17 | 2.750 | 1 | 0.266 | 1.35 | 1.40 |
| Eu2–Cl35 | 2.755 | 1 | 0.264 | 1.38 | 1.38 |
| Eu1–Cl31 | 2.759 | 1 | 0.263 | 1.35 | 1.41 |
| Eu2–Cl28 | 2.759 | 1 | 0.263 | 1.35 | 1.41 |
| Eu2–Cl26 | 2.760 | 1 | 0.262 | 1.35 | 1.41 |
| Eu2–Cl32 | 2.771 | 1 | 0.257 | 1.36 | 1.41 |
| Eu1–Cl15 | 2.785 | 1 | 0.245 | 1.39 | 1.39 |
| Eu1–Cl23 | 2.821 | 1 | 0.229 | 1.38 | 1.44 |
| Eu1–Cl24 | 2.834 | 1 | 0.222 | 1.39 | 1.45 |
| Pb2–Cl5 | 2.803 | 1 | 0.261 | 1.40 | 1.40 |
| Pb2–Cl14 | 2.814 | 1 | 0.256 | 1.41 | 1.41 |
| Pb1–Cl19 | 2.820 | 1 | 0.254 | 1.41 | 1.41 |
| Pb1–Cl9 | 2.829 | 1 | 0.247 | 1.41 | 1.41 |
| Pb1–Cl16 | 2.840 | 1 | 0.243 | 1.42 | 1.42 |
| Pb2–Cl22 | 2.843 | 1 | 0.243 | 1.42 | 1.42 |
| Pb1–Cl30 | 2.847 | 1 | 0.241 | 1.42 | 1.42 |
| Pb1–Cl10 | 2.849 | 1 | 0.238 | 1.42 | 1.42 |
| Pb1–Cl25 | 2.850 | 1 | 0.239 | 1.43 | 1.43 |
| Pb2–Cl21 | 2.854 | 1 | 0.238 | 1.43 | 1.43 |
| Pb2–Cl20 | 2.879 | 1 | 0.227 | 1.44 | 1.44 |
| Pb2–Cl27 | 2.938 | 1 | 0.198 | 1.47 | 1.47 |
| Ca1–Cl3 | 2.677 | 1 | 0.214 | 1.23 | 1.45 |
| Ca2–Cl20 | 2.681 | 1 | 0.212 | 1.23 | 1.45 |
| Ca2–Cl14 | 2.686 | 1 | 0.209 | 1.24 | 1.45 |
| Ca1–Cl19 | 2.691 | 1 | 0.206 | 1.24 | 1.45 |
| Ca1–Cl25 | 2.691 | 1 | 0.207 | 1.24 | 1.45 |
| Ca2–Cl16 | 2.692 | 1 | 0.205 | 1.24 | 1.45 |
| Ca1–Cl5 | 2.715 | 1 | 0.194 | 1.25 | 1.47 |
| Ca1–Cl11 | 2.725 | 1 | 0.189 | 1.25 | 1.47 |
| Ca1–Cl12 | 2.731 | 1 | 0.187 | 1.26 | 1.47 |
| Ca2–Cl18 | 2.739 | 1 | 0.183 | 1.26 | 1.48 |
| Ca2–Cl24 | 2.788 | 1 | 0.167 | 1.28 | 1.51 |
| Ca2–Cl23 | 2.795 | 1 | 0.165 | 1.29 | 1.51 |
| Sr2–Cl3 | 2.802 | 1 | 0.209 | 1.34 | 1.46 |
| Sr2–Cl34 | 2.821 | 1 | 0.197 | 1.35 | 1.47 |
| Sr1–Cl1 | 2.826 | 1 | 0.199 | 1.36 | 1.47 |
| Sr2–Cl33 | 2.829 | 1 | 0.193 | 1.36 | 1.47 |
| Sr1–Cl21 | 2.831 | 1 | 0.197 | 1.36 | 1.47 |
| Sr1–Cl31 | 2.837 | 1 | 0.195 | 1.36 | 1.48 |
| Sr1–Cl22 | 2.839 | 1 | 0.193 | 1.36 | 1.48 |
| Sr2–Cl26 | 2.842 | 1 | 0.193 | 1.36 | 1.48 |
| Sr1–Cl28 | 2.845 | 1 | 0.191 | 1.37 | 1.48 |
| Sr2–Cl17 | 2.848 | 1 | 0.190 | 1.37 | 1.48 |
| Sr2–Cl32 | 2.852 | 1 | 0.189 | 1.37 | 1.48 |
| Sr1–Cl6 | 2.859 | 1 | 0.180 | 1.37 | 1.49 |
| Cs11–Cl14 | 3.386 | 1 | 0.089 | 1.73 | 1.66 |
| Cs7–Cl1 | 3.392 | 1 | 0.088 | 1.73 | 1.66 |
| Cs7–Cl19 | 3.451 | 1 | 0.079 | 1.76 | 1.69 |
| Cs4–Cl19 | 3.471 | 1 | 0.075 | 1.77 | 1.70 |
| Cs8–Cl21 | 3.481 | 1 | 0.074 | 1.78 | 1.71 |
| Cs11–Cl32 | 3.486 | 1 | 0.074 | 1.78 | 1.71 |
| Cs4–Cl22 | 3.506 | 1 | 0.071 | 1.79 | 1.72 |
| Cs8–Cl32 | 3.506 | 1 | 0.070 | 1.79 | 1.72 |
| Cs8–Cl13 | 3.515 | 1 | 0.070 | 1.79 | 1.72 |
| Cs11–Cl31 | 3.536 | 1 | 0.066 | 1.80 | 1.73 |
| Cs1–Cl5 | 3.540 | 1 | 0.066 | 1.81 | 1.73 |
| Cs8–Cl23 | 3.541 | 1 | 0.066 | 1.81 | 1.74 |
| Cs11–Cl13 | 3.542 | 1 | 0.066 | 1.81 | 1.74 |
| Cs9–Cl30 | 3.544 | 1 | 0.065 | 1.81 | 1.74 |
| Cs4–Cl2 | 3.550 | 1 | 0.065 | 1.81 | 1.74 |
| Cs7–Cl20 | 3.557 | 1 | 0.064 | 1.81 | 1.74 |
| Cs9–Cl3 | 3.558 | 1 | 0.064 | 1.81 | 1.74 |
| Cs6–Cl20 | 3.560 | 1 | 0.064 | 1.82 | 1.74 |
| Cs2–Cl5 | 3.573 | 1 | 0.062 | 1.82 | 1.75 |
| Cs5–Cl28 | 3.574 | 1 | 0.062 | 1.82 | 1.75 |
| Cs4–Cl24 | 3.576 | 1 | 0.062 | 1.82 | 1.75 |
| Cs7–Cl2 | 3.582 | 1 | 0.061 | 1.83 | 1.76 |
| Cs10–Cl30 | 3.584 | 1 | 0.060 | 1.83 | 1.76 |
| Cs6–Cl28 | 3.585 | 1 | 0.060 | 1.83 | 1.76 |
| Cs12–Cl8 | 3.585 | 1 | 0.061 | 1.83 | 1.76 |
| Cs12–Cl26 | 3.589 | 1 | 0.060 | 1.83 | 1.76 |
| Cs5–Cl18 | 3.590 | 1 | 0.060 | 1.83 | 1.76 |
| Cs5–Cl17 | 3.593 | 1 | 0.059 | 1.83 | 1.76 |
| Cs1–Cl16 | 3.595 | 1 | 0.060 | 1.83 | 1.76 |
| Cs5–Cl22 | 3.599 | 1 | 0.059 | 1.84 | 1.76 |
| Cs10–Cl3 | 3.599 | 1 | 0.059 | 1.84 | 1.76 |
| Cs12–Cl25 | 3.602 | 1 | 0.059 | 1.84 | 1.76 |
| Cs9–Cl4 | 3.604 | 1 | 0.059 | 1.84 | 1.77 |
| Cs3–Cl26 | 3.605 | 1 | 0.058 | 1.84 | 1.77 |
| Cs9–Cl2 | 3.609 | 1 | 0.058 | 1.84 | 1.77 |
| Cs3–Cl8 | 3.611 | 1 | 0.058 | 1.84 | 1.77 |
| Cs5–Cl7 | 3.615 | 1 | 0.058 | 1.84 | 1.77 |
| Cs5–Cl27 | 3.618 | 1 | 0.057 | 1.85 | 1.77 |
| Cs8–Cl18 | 3.618 | 1 | 0.057 | 1.85 | 1.77 |
| Cs7–Cl10 | 3.619 | 1 | 0.057 | 1.85 | 1.77 |
| Cs10–Cl4 | 3.620 | 1 | 0.057 | 1.85 | 1.77 |
| Cs3–Cl25 | 3.621 | 1 | 0.056 | 1.85 | 1.77 |
| Cs11–Cl33 | 3.622 | 1 | 0.057 | 1.85 | 1.77 |
| Cs6–Cl17 | 3.625 | 1 | 0.056 | 1.85 | 1.78 |
| Cs10–Cl2 | 3.627 | 1 | 0.056 | 1.85 | 1.78 |
| Cs1–Cl21 | 3.628 | 1 | 0.056 | 1.85 | 1.78 |
| Cs3–Cl4 | 3.632 | 1 | 0.055 | 1.85 | 1.78 |
| Cs5–Cl24 | 3.633 | 1 | 0.055 | 1.85 | 1.78 |
| Cs12–Cl4 | 3.637 | 1 | 0.055 | 1.85 | 1.78 |
| Cs7–Cl12 | 3.638 | 1 | 0.055 | 1.86 | 1.78 |
| Cs1–Cl8 | 3.641 | 1 | 0.054 | 1.86 | 1.78 |
| Cs8–Cl27 | 3.645 | 1 | 0.054 | 1.86 | 1.79 |
| Cs2–Cl16 | 3.648 | 1 | 0.054 | 1.86 | 1.79 |
| Cs12–Cl7 | 3.648 | 1 | 0.054 | 1.86 | 1.79 |
| Cs6–Cl18 | 3.649 | 1 | 0.054 | 1.86 | 1.79 |
| Cs10–Cl13 | 3.657 | 1 | 0.053 | 1.87 | 1.79 |
| Cs9–Cl29 | 3.661 | 1 | 0.052 | 1.87 | 1.79 |
| Cs3–Cl7 | 3.663 | 1 | 0.052 | 1.87 | 1.79 |
| Cs9–Cl13 | 3.663 | 1 | 0.052 | 1.87 | 1.79 |
| Cs1–Cl15 | 3.674 | 1 | 0.051 | 1.87 | 1.80 |
| Cs1–Cl6 | 3.675 | 1 | 0.051 | 1.87 | 1.80 |
| Cs10–Cl12 | 3.679 | 1 | 0.051 | 1.88 | 1.80 |
| Cs10–Cl29 | 3.681 | 1 | 0.051 | 1.88 | 1.80 |
| Cs11–Cl35 | 3.691 | 1 | 0.050 | 1.88 | 1.81 |
| Cs2–Cl31 | 3.694 | 1 | 0.049 | 1.88 | 1.81 |
| Cs3–Cl29 | 3.695 | 1 | 0.049 | 1.88 | 1.81 |
| Cs11–Cl18 | 3.696 | 1 | 0.049 | 1.88 | 1.81 |
| Cs8–Cl34 | 3.698 | 1 | 0.049 | 1.89 | 1.81 |
| Cs2–Cl15 | 3.704 | 1 | 0.049 | 1.89 | 1.81 |
| Cs1–Cl10 | 3.710 | 1 | 0.048 | 1.89 | 1.82 |
| Cs2–Cl11 | 3.711 | 1 | 0.048 | 1.89 | 1.82 |
| Cs6–Cl27 | 3.711 | 1 | 0.048 | 1.89 | 1.82 |
| Cs12–Cl29 | 3.711 | 1 | 0.048 | 1.89 | 1.82 |
| Cs6–Cl34 | 3.714 | 1 | 0.047 | 1.89 | 1.82 |
| Cs1–Cl12 | 3.715 | 1 | 0.048 | 1.89 | 1.82 |
| Cs2–Cl9 | 3.715 | 1 | 0.047 | 1.89 | 1.82 |
| Cs2–Cl6 | 3.718 | 1 | 0.047 | 1.90 | 1.82 |
| Cs11–Cl27 | 3.719 | 1 | 0.047 | 1.90 | 1.82 |
| Cs3–Cl11 | 3.722 | 1 | 0.047 | 1.90 | 1.82 |
| Cs10–Cl10 | 3.722 | 1 | 0.047 | 1.90 | 1.82 |
| Cs1–Cl23 | 3.737 | 1 | 0.045 | 1.91 | 1.83 |
| Cs4–Cl9 | 3.738 | 1 | 0.045 | 1.91 | 1.83 |
| Cs12–Cl12 | 3.738 | 1 | 0.045 | 1.91 | 1.83 |
| Cs4–Cl11 | 3.740 | 1 | 0.045 | 1.91 | 1.83 |
| Cs6–Cl7 | 3.742 | 1 | 0.045 | 1.91 | 1.83 |
| Cs9–Cl11 | 3.743 | 1 | 0.045 | 1.91 | 1.83 |
| Cs5–Cl33 | 3.744 | 1 | 0.045 | 1.91 | 1.83 |
| Cs4–Cl6 | 3.764 | 1 | 0.043 | 1.92 | 1.84 |
| Cs4–Cl15 | 3.767 | 1 | 0.043 | 1.92 | 1.85 |
| Cs2–Cl14 | 3.768 | 1 | 0.042 | 1.92 | 1.85 |
| Cs6–Cl36 | 3.769 | 1 | 0.043 | 1.92 | 1.85 |
| Cs8–Cl36 | 3.769 | 1 | 0.043 | 1.92 | 1.85 |
| Cs12–Cl10 | 3.772 | 1 | 0.042 | 1.92 | 1.85 |
| Cs3–Cl9 | 3.773 | 1 | 0.042 | 1.92 | 1.85 |
| Cs10–Cl33 | 3.781 | 1 | 0.042 | 1.93 | 1.85 |
| Cs12–Cl33 | 3.781 | 1 | 0.042 | 1.93 | 1.85 |
| Cs9–Cl9 | 3.793 | 1 | 0.041 | 1.93 | 1.86 |
| Cs10–Cl35 | 3.797 | 1 | 0.041 | 1.94 | 1.86 |
| Cs2–Cl8 | 3.802 | 1 | 0.040 | 1.94 | 1.86 |
| Cs3–Cl34 | 3.807 | 1 | 0.040 | 1.94 | 1.87 |
| Cs5–Cl35 | 3.814 | 1 | 0.039 | 1.95 | 1.87 |
| Cs12–Cl35 | 3.846 | 1 | 0.037 | 1.96 | 1.88 |
| Cs3–Cl36 | 3.849 | 1 | 0.037 | 1.96 | 1.89 |
| Cs6–Cl1 | 3.867 | 1 | 0.035 | 1.97 | 1.89 |
| Cs9–Cl34 | 3.883 | 1 | 0.035 | 1.98 | 1.90 |
| Cs7–Cl15 | 3.897 | 1 | 0.034 | 1.99 | 1.91 |
| Cs7–Cl6 | 3.914 | 1 | 0.032 | 2.00 | 1.92 |
| Cs9–Cl36 | 3.927 | 1 | 0.032 | 2.00 | 1.92 |
| Cs8–Cl14 | 4.005 | 1 | 0.028 | 2.00 | 2.00 |
| Cs4–Cl1 | 4.048 | 1 | 0.026 | 2.02 | 2.02 |
| Cs6–Cl23 | 4.214 | 1 | 0.019 | 2.11 | 2.11 |
| Cs1–Cl25 | 4.232 | 1 | 0.019 | 2.12 | 2.12 |
| Cs8–Hg3 | 4.391 | 1 | 0.023 | 2.15 | 2.24 |
| Cs11–Hg3 | 4.400 | 1 | 0.022 | 2.16 | 2.24 |
| Cs8–Hg4 | 4.434 | 1 | 0.022 | 2.17 | 2.26 |
| Cs11–Hg4 | 4.446 | 1 | 0.021 | 2.18 | 2.27 |
| Cs9–Hg1 | 4.456 | 1 | 0.021 | 2.18 | 2.27 |
| Cs5–Hg3 | 4.463 | 1 | 0.021 | 2.19 | 2.28 |
| Cs10–Hg1 | 4.473 | 1 | 0.021 | 2.19 | 2.28 |
| Cs9–Hg2 | 4.502 | 1 | 0.020 | 2.21 | 2.30 |
| Cs1–Hg2 | 4.504 | 1 | 0.020 | 2.21 | 2.30 |
| Cs1–Hg1 | 4.507 | 1 | 0.020 | 2.21 | 2.30 |
| Cs10–Hg2 | 4.515 | 1 | 0.020 | 2.17 | 2.35 |
| Cs6–Hg3 | 4.552 | 1 | 0.019 | 2.18 | 2.37 |

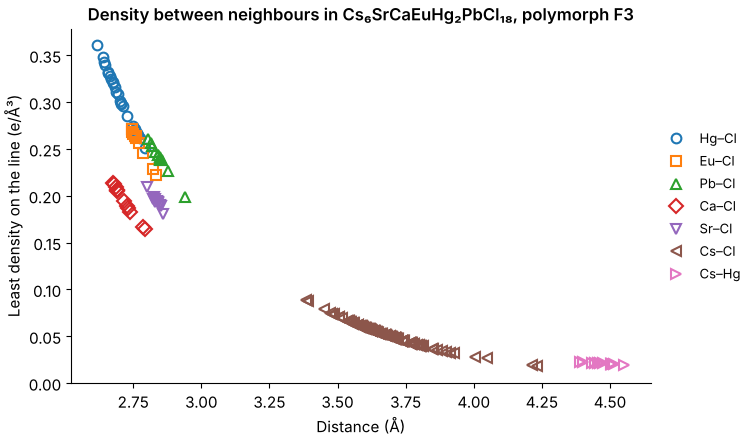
Ordering F3-358 (P1). The least electron density on the straight line between each pair of neighbours, against their distance.

This is the density in e/Å³ along the densest contact of each pair of elements, against the share of the way from the first atom to the second.

| Share | Hg–Cl, 2.62 Å | Eu–Cl, 2.74 Å | Pb–Cl, 2.80 Å | Ca–Cl, 2.68 Å | Sr–Cl, 2.80 Å | Cs–Cl, 3.39 Å | Cs–Hg, 4.39 Å |
| --- | --- | --- | --- | --- | --- | --- | --- |
| 0.15 | 26.5 | 24.9 | 22.6 | 6.08 | 9.72 | 10.2 | 3.06 |
| 0.20 | 11.6 | 7.2 | 9.56 | 4.13 | 3.72 | 2.74 | 1.22 |
| 0.25 | 5.31 | 3.45 | 3.87 | 2.25 | 2.21 | 1.35 | 0.571 |
| 0.30 | 2.4 | 1.83 | 1.65 | 1.09 | 1.22 | 0.763 | 0.245 |
| 0.35 | 1.16 | 0.945 | 0.788 | 0.524 | 0.638 | 0.411 | 0.101 |
| 0.40 | 0.634 | 0.505 | 0.437 | 0.285 | 0.345 | 0.216 | 0.0448 |
| 0.45 | 0.419 | 0.315 | 0.295 | 0.215 | 0.227 | 0.122 | 0.0261 |
| 0.50 | 0.361 | 0.271 | 0.261 | 0.237 | 0.214 | 0.0901 | 0.023 |
| 0.55 | 0.403 | 0.324 | 0.303 | 0.327 | 0.275 | 0.102 | 0.0286 |
| 0.60 | 0.533 | 0.464 | 0.421 | 0.491 | 0.411 | 0.16 | 0.0437 |
| 0.65 | 0.767 | 0.709 | 0.639 | 0.756 | 0.647 | 0.286 | 0.0795 |
| 0.70 | 1.12 | 1.08 | 0.986 | 1.14 | 1.01 | 0.529 | 0.172 |
| 0.75 | 1.56 | 1.57 | 1.46 | 1.63 | 1.5 | 0.955 | 0.446 |
| 0.80 | 2.03 | 2.06 | 1.96 | 2.1 | 2 | 1.57 | 1.4 |
| 0.85 | 4.28 | 3.64 | 3.34 | 3.98 | 3.38 | 2.23 | 5.15 |

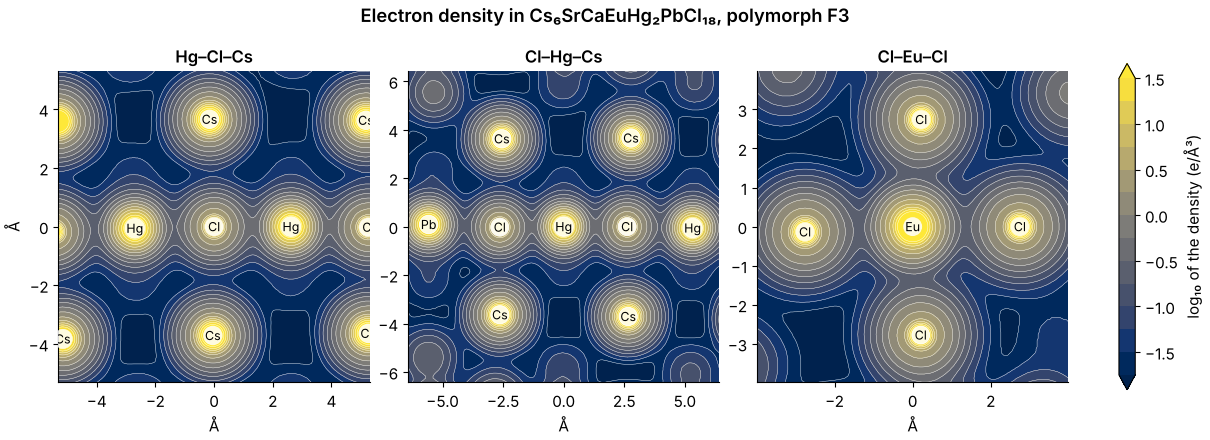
Ordering F3-358 (P1). The density of all electrons in planes through Hg–Cl–Cs, Cl–Hg–Cs and Cl–Eu–Cl, with contours a quarter of a decade apart. Atoms within 0.35 Å of a plane are labelled.

The electron localisation function, ELF, is near 1 where electrons pair, 0.5 in a uniform gas, and near 0 between closed shells. It was found from the smooth valence orbitals, as the mean of the two spins', on a grid of 64×70×108 points, so it is only qualitative near a nucleus, and means nothing inside the cores. These are its values along the same lines.

| Share | Hg–Cl | Eu–Cl | Pb–Cl | Ca–Cl | Sr–Cl | Cs–Cl | Cs–Hg |
| --- | --- | --- | --- | --- | --- | --- | --- |
| 0.25 | 0.56 | 0.80 | 0.20 | 0.85 | 0.88 | 0.90 | 0.88 |
| 0.30 | 0.47 | 0.76 | 0.34 | 0.77 | 0.85 | 0.89 | 0.76 |
| 0.35 | 0.36 | 0.63 | 0.40 | 0.43 | 0.66 | 0.81 | 0.41 |
| 0.40 | 0.25 | 0.35 | 0.30 | 0.12 | 0.29 | 0.53 | 0.07 |
| 0.45 | 0.18 | 0.13 | 0.18 | 0.08 | 0.09 | 0.15 | 0.01 |
| 0.50 | 0.21 | 0.13 | 0.19 | 0.21 | 0.13 | 0.05 | 0.01 |
| 0.55 | 0.38 | 0.36 | 0.38 | 0.58 | 0.38 | 0.11 | 0.02 |
| 0.60 | 0.63 | 0.67 | 0.63 | 0.80 | 0.71 | 0.42 | 0.05 |
| 0.65 | 0.78 | 0.83 | 0.80 | 0.86 | 0.83 | 0.75 | 0.10 |
| 0.70 | 0.83 | 0.87 | 0.85 | 0.88 | 0.87 | 0.85 | 0.18 |
| 0.75 | 0.81 | 0.87 | 0.85 | 0.87 | 0.87 | 0.89 | 0.28 |

| Pair | Mean ELF where the density is least |
| --- | --- |
| Hg–Cl | 0.18 |
| Eu–Cl | 0.12 |
| Pb–Cl | 0.18 |
| Ca–Cl | 0.08 |
| Sr–Cl | 0.08 |
| Cs–Cl | 0.03 |
| Cs–Hg | 0.01 |

Its maxima above 0.6 that lie over 0.45 Å from every nucleus mark bonding pairs, lone pairs, or the closed outer shell of an anion or a cation. One this close to a heavy atom can lie inside its core. In a void with almost no density the function is unreliable. Those over 0.5 Å beyond the nearest atom's covalent radius aren't listed. This is the highest beside each site.

| Nearest site | ELF | Fractional position | Distance (Å) | Next nearest | Its distance (Å) |
| --- | --- | --- | --- | --- | --- |
| Cs7 | 0.91 | 0.547 0.543 0.074 | 0.89 | Cl19 | 2.96 |
| Cs4 | 0.91 | 0.500 0.086 0.981 | 0.91 | Cl1 | 3.15 |
| Cs8 | 0.91 | 0.844 0.443 0.694 | 0.92 | Cl14 | 3.09 |
| Cs6 | 0.91 | 0.312 0.271 0.620 | 0.91 | Cl28 | 3.16 |
| Cs11 | 0.91 | 0.797 0.771 0.593 | 0.91 | Cl13 | 2.96 |
| Cs1 | 0.91 | 0.000 0.543 0.981 | 0.89 | Cl5 | 3.00 |
| Cs9 | 0.91 | 0.641 0.114 0.287 | 0.90 | Cl3 | 3.14 |
| Cs5 | 0.91 | 0.344 0.886 0.685 | 0.89 | Cl28 | 3.00 |
| Cs10 | 0.91 | 0.641 0.671 0.287 | 0.91 | Cl3 | 3.19 |
| Cs2 | 0.91 | 0.062 0.986 0.981 | 0.88 | Cl5 | 3.11 |
| Cs3 | 0.91 | 0.172 0.271 0.333 | 0.90 | Cl7 | 3.08 |
| Cs12 | 0.91 | 0.172 0.557 0.324 | 0.90 | Cl8 | 2.95 |
| Cl29 | 0.90 | 0.875 0.357 0.333 | 0.78 | Hg4 | 2.77 |
| Cl7 | 0.90 | 0.234 0.429 0.463 | 0.78 | Hg3 | 2.76 |
| Cl13 | 0.90 | 0.734 0.429 0.463 | 0.77 | Hg4 | 2.78 |
| Cl4 | 0.90 | 0.375 0.357 0.333 | 0.80 | Hg3 | 2.78 |
| Cl8 | 0.90 | 0.062 0.286 0.130 | 0.76 | Hg2 | 2.73 |
| Cl2 | 0.90 | 0.578 0.400 0.157 | 0.79 | Hg1 | 2.79 |
| Cl10 | 0.89 | 0.906 0.600 0.204 | 0.78 | Hg2 | 2.84 |
| Cl27 | 0.89 | 0.047 0.643 0.667 | 0.79 | Hg4 | 2.88 |
| Cl9 | 0.89 | 0.859 0.071 0.130 | 0.77 | Hg2 | 2.80 |
| Cl19 | 0.89 | 0.547 0.829 0.083 | 0.79 | Cs4 | 2.88 |
| Sr1 | 0.89 | 0.109 0.157 0.796 | 0.70 | Cl28 | 2.49 |
| Cl14 | 0.89 | 0.891 0.729 0.778 | 0.81 | Cs11 | 2.59 |
| Sr2 | 0.89 | 0.547 0.957 0.491 | 0.69 | Cl32 | 2.44 |
| Cl30 | 0.89 | 0.781 0.871 0.333 | 0.80 | Cs10 | 2.83 |
| Cl5 | 0.89 | 0.141 0.714 0.009 | 0.81 | Cs1 | 2.82 |
| Cl6 | 0.89 | 0.188 0.300 0.000 | 0.77 | Hg1 | 2.88 |
| Cl25 | 0.89 | 0.125 0.814 0.241 | 0.80 | Cs12 | 2.82 |
| Cl16 | 0.89 | 0.859 0.714 0.000 | 0.79 | Cs1 | 2.91 |
| Cl34 | 0.89 | 0.469 0.271 0.537 | 0.78 | Hg3 | 2.84 |
| Cl15 | 0.89 | 0.828 0.214 0.000 | 0.78 | Hg2 | 2.90 |
| Cl20 | 0.89 | 0.438 0.543 0.852 | 0.80 | Ca2 | 2.97 |
| Cl21 | 0.89 | 0.031 0.414 0.796 | 0.78 | Cs8 | 2.73 |
| Cl22 | 0.89 | 0.281 0.900 0.815 | 0.77 | Cs5 | 2.93 |
| Cl33 | 0.89 | 0.516 0.729 0.454 | 0.80 | Sr2 | 2.85 |
| Cl18 | 0.89 | 0.516 0.543 0.667 | 0.79 | Cs6 | 2.87 |
| Cl35 | 0.89 | 0.016 0.729 0.454 | 0.79 | Eu2 | 2.87 |
| Cl1 | 0.89 | 0.453 0.300 0.889 | 0.78 | Cs7 | 2.62 |
| Cl11 | 0.89 | 0.266 0.071 0.130 | 0.81 | Hg1 | 2.81 |
| Cl12 | 0.89 | 0.328 0.600 0.213 | 0.77 | Hg1 | 2.79 |
| Cl32 | 0.89 | 0.797 0.086 0.593 | 0.76 | Cs8 | 2.90 |
| Cl36 | 0.89 | 0.078 0.271 0.528 | 0.81 | Hg4 | 2.81 |
| Cl31 | 0.89 | 0.891 0.014 0.796 | 0.78 | Cs11 | 2.86 |
| Cl3 | 0.89 | 0.547 0.957 0.333 | 0.77 | Cs9 | 2.88 |
| Cl28 | 0.89 | 0.219 0.057 0.667 | 0.77 | Cs5 | 3.02 |
| Cl17 | 0.89 | 0.453 0.057 0.667 | 0.80 | Eu1 | 3.01 |

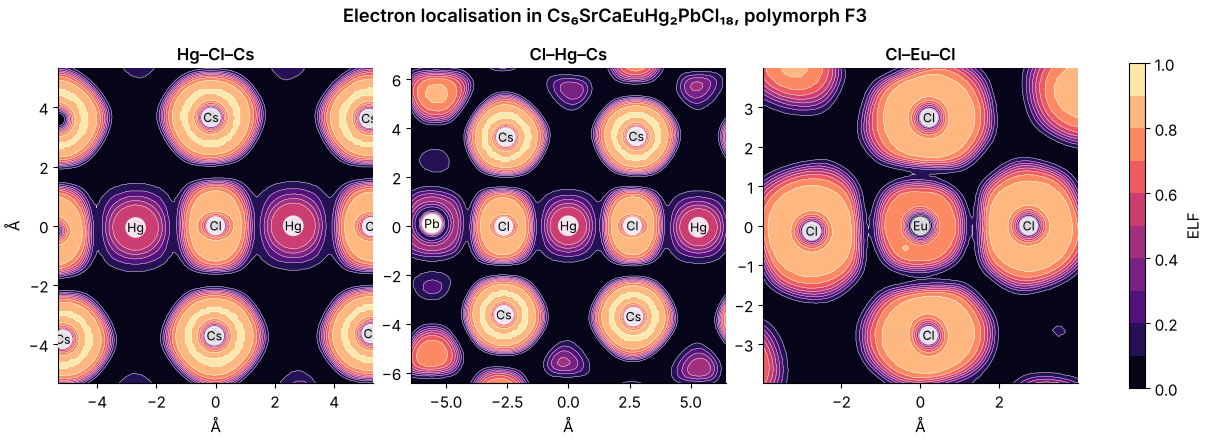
Ordering F3-358 (P1). The electron localisation function of the valence electrons in planes through Hg–Cl–Cs, Cl–Hg–Cs and Cl–Eu–Cl. Atoms within 0.35 Å of a plane are labelled, and values inside their cores mean nothing. Any specks or ragged edges where the density is low are numerical noise.

VASP averages an electron's electrostatic energy in the smooth density over a small sphere round each nucleus. Between atoms of one element, a lower energy tends to bind the core electrons more tightly. It isn't a core level, which also feels exchange and correlation, and the true shape of the atom's own shells inside its sphere. So calculated core levels can split by more or less. These are VASP's values in eV, with the atoms in order of atomic number.

```
 average (electrostatic) potential at core
       1-150.7836       2-151.4961       3-150.8465       4-151.4471       5-151.0650
       6-151.2068       7-151.4235       8-151.4116       9-151.3956      10-151.4109
      11-151.0026      12-151.0152      13-151.4699      14-150.9249      15-151.1525
      16-150.9746      17-150.8879      18-151.1180      19-151.0058      20-150.9182
      21-150.9101      22-150.9119      23-150.7745      24-150.7725      25-150.9843
      26-150.9300      27-151.3621      28-150.8659      29-151.5083      30-151.0152
      31-150.8893      32-150.9337      33-151.2324      34-151.2127      35-151.1705
      36-151.1472      37-101.2122      38-101.3092      39 -62.8462      40 -62.8980
      41 -75.5666      42 -75.6501      43 -75.6492      44 -75.5891      45 -75.5383
      46 -75.6305      47 -75.5523      48 -75.5476      49 -75.6399      50 -75.6312
      51 -75.5465      52 -75.6401      53 -93.1075      54 -93.3648      55 -98.4977
      56 -98.5248      57 -98.5282      58 -98.5066      59 -59.2555      60 -59.1980
```

| Site | Energy at the core (eV) | Below the element's mean (eV) | Madelung potential of the Bader charges (V) | Of the nominal charges (V) |
| --- | --- | --- | --- | --- |
| Cs1 | -75.567 | -0.03 | -6.30 | -7.43 |
| Cs2 | -75.650 | +0.05 | -6.26 | -7.43 |
| Cs3 | -75.649 | +0.05 | -6.15 | -6.83 |
| Cs4 | -75.589 | -0.01 | -6.26 | -7.38 |
| Cs5 | -75.538 | -0.06 | -6.26 | -7.66 |
| Cs6 | -75.630 | +0.03 | -6.17 | -7.57 |
| Cs7 | -75.552 | -0.05 | -6.29 | -7.38 |
| Cs8 | -75.548 | -0.05 | -6.16 | -7.51 |
| Cs9 | -75.640 | +0.04 | -6.17 | -6.85 |
| Cs10 | -75.631 | +0.03 | -6.16 | -6.85 |
| Cs11 | -75.546 | -0.05 | -6.19 | -7.57 |
| Cs12 | -75.640 | +0.04 | -6.16 | -6.83 |
| Sr1 | -62.846 | -0.03 | -12.36 | -16.19 |
| Sr2 | -62.898 | +0.03 | -12.14 | -15.74 |
| Ca1 | -101.212 | -0.05 | -12.88 | -16.49 |
| Ca2 | -101.309 | +0.05 | -13.02 | -16.96 |
| Eu1 | -93.108 | -0.13 | -13.21 | -16.83 |
| Eu2 | -93.365 | +0.13 | -12.98 | -16.46 |
| Hg1 | -98.498 | -0.02 | -8.86 | -15.67 |
| Hg2 | -98.525 | +0.01 | -8.55 | -15.71 |
| Hg3 | -98.528 | +0.01 | -8.82 | -15.81 |
| Hg4 | -98.507 | -0.01 | -8.61 | -15.83 |
| Pb1 | -59.255 | +0.03 | -10.61 | -15.35 |
| Pb2 | -59.198 | -0.03 | -10.85 | -15.77 |
| Cl1 | -150.784 | -0.32 | +6.79 | +7.51 |
| Cl2 | -151.496 | +0.40 | +4.90 | +9.74 |
| Cl3 | -150.846 | -0.25 | +7.09 | +8.43 |
| Cl4 | -151.447 | +0.35 | +4.83 | +9.79 |
| Cl5 | -151.065 | -0.03 | +6.39 | +8.27 |
| Cl6 | -151.207 | +0.11 | +5.77 | +8.67 |
| Cl7 | -151.423 | +0.32 | +4.76 | +9.47 |
| Cl8 | -151.412 | +0.31 | +4.67 | +9.55 |
| Cl9 | -151.396 | +0.30 | +5.34 | +9.09 |
| Cl10 | -151.411 | +0.31 | +5.45 | +9.20 |
| Cl11 | -151.003 | -0.10 | +5.99 | +8.86 |
| Cl12 | -151.015 | -0.08 | +6.08 | +8.94 |
| Cl13 | -151.470 | +0.37 | +4.97 | +9.63 |
| Cl14 | -150.925 | -0.17 | +6.27 | +7.84 |
| Cl15 | -151.153 | +0.05 | +5.87 | +8.43 |
| Cl16 | -150.975 | -0.12 | +6.43 | +8.12 |
| Cl17 | -150.888 | -0.21 | +6.90 | +7.54 |
| Cl18 | -151.118 | +0.02 | +6.15 | +8.70 |
| Cl19 | -151.006 | -0.09 | +6.51 | +8.48 |
| Cl20 | -150.918 | -0.18 | +6.49 | +8.05 |
| Cl21 | -150.910 | -0.19 | +6.41 | +7.83 |
| Cl22 | -150.912 | -0.19 | +6.35 | +7.79 |
| Cl23 | -150.774 | -0.32 | +6.74 | +7.43 |
| Cl24 | -150.773 | -0.33 | +6.73 | +7.42 |
| Cl25 | -150.984 | -0.12 | +6.61 | +8.57 |
| Cl26 | -150.930 | -0.17 | +7.13 | +8.10 |
| Cl27 | -151.362 | +0.26 | +5.39 | +8.83 |
| Cl28 | -150.866 | -0.23 | +6.96 | +7.59 |
| Cl29 | -151.508 | +0.41 | +4.66 | +9.71 |
| Cl30 | -151.015 | -0.08 | +6.47 | +8.20 |
| Cl31 | -150.889 | -0.21 | +6.96 | +7.62 |
| Cl32 | -150.934 | -0.17 | +7.20 | +7.98 |
| Cl33 | -151.232 | +0.13 | +6.09 | +8.94 |
| Cl34 | -151.213 | +0.11 | +6.02 | +8.87 |
| Cl35 | -151.171 | +0.07 | +6.10 | +8.65 |
| Cl36 | -151.147 | +0.05 | +6.03 | +8.58 |

The Madelung potentials are Ewald sums over point charges at the other nuclei. A higher one binds electrons more tightly, but it leaves out the atom's own charge and the shapes of its neighbours, so it need not follow small shifts. Their energy, E = ½ Σ qV, is -3.45 eV per atom with the Bader charges and -6.49 with the nominal ones.

### Means over the orderings

The weights are scaled to add to one: 0.809 and 0.191. The spread is the weighted standard deviation.

| Element | Bader charge (e) | Spread between orderings (e) | Volume (Å³) |
| --- | --- | --- | --- |
| Cs | +0.881 | 0.001 | 39.64 |
| Sr | +1.609 | 0.001 | 18.33 |
| Ca | +1.577 | 0.004 | 12.80 |
| Eu | +1.686 | 0.001 | 19.16 |
| Hg | +0.897 | 0.001 | 20.30 |
| Pb | +1.332 | 0.001 | 23.23 |
| Cl | -0.738 | 0.000 | 34.16 |

| Pair | Distance (Å) | Least density (e/Å³) | Orderings that have it |
| --- | --- | --- | --- |
| Hg–Cl | 2.701 | 0.304 | F3-32 (P1) and F3-358 (P1) |
| Pb–Cl | 2.841 | 0.243 | F3-32 (P1) and F3-358 (P1) |
| Eu–Cl | 2.791 | 0.245 | F3-32 (P1) and F3-358 (P1) |
| Ca–Cl | 2.689 | 0.207 | F3-32 (P1) and F3-358 (P1) |
| Sr–Cl | 2.841 | 0.192 | F3-32 (P1) and F3-358 (P1) |
| Cs–Cl | 3.724 | 0.049 | F3-32 (P1) and F3-358 (P1) |
| Cs–Hg | 4.500 | 0.020 | F3-32 (P1) and F3-358 (P1) |
| Cs–Sr | 4.582 | 0.017 | F3-32 (P1) |

## Thermal expansion and heat capacity of polymorph F3

The phonons here are calculated in the learned interatomic potential that was used for the structure search.

A harmonic crystal doesn't expand. A real one does because its frequencies change with strain, so that straining it can lower the phonons' free energy at the cost of some elastic energy. Two routes are taken. The first expands to first order about the static structure, which gives every direction. The second finds the least of the free energy over several volumes, which also gives the bulk modulus against temperature, but it keeps the static shape of the cell at each volume. Neither includes the change of frequency that the phonons' own amplitudes bring.

Polymorph F3 is an ensemble of orderings, and the values are those of ordering F3-358 (P1, 60 atoms) alone. It stands for 18% of the weight at 300 K, which is its own and that of any other orderings that weren't calculated and are assigned to it. It is periodic, so disorder among the sites isn't included.

### Ordering F3-358

The ordering (P1, 60 atoms) was taken from DFT and relaxed again in the learned potential, since phonons need a structure at rest in the forces that are used. Its volume went from 32.091 to 32.031 Å³ per atom, a change of −0.2%, and the furthest that an atom moved within the cell was 0.400 Å. The conventional cell is then a = 10.735, b = 11.052 and c = 17.923 Å, with α = 108.0°, β = 107.2° and γ = 90.1°.

The force constants come from moving each of the 60 atoms of the primitive cell by ±0.02 Å along three axes, in a supercell of 300 atoms whose shortest repeat is 23.5 Å. On a mesh of 8×8×4 wave vectors, which avoids Γ, the frequencies reach 9.38 THz and average 3.21 THz. As interpolated, the lowest is imaginary, at 0.92i THz, and the 0.10% of the modes that are imaginary or under 0.1 THz are left out of every sum.

The softest interpolated modes were calculated again in supercells that hold their wave vectors, which are given in the conventional cell's reciprocal axes.

| q | Atoms in the supercell | Lowest mode as interpolated (THz) | Calculated directly (THz) |
| --- | --- | --- | --- |
| (1/2, 1/2, 0) | 120 | 1.02i | 1.02i |

The mesh's modes are spread as follows, per atom of the crystal. Each mode is divided among the elements by their shares of its kinetic energy.

| Frequency (THz) | All | Cl | Ca | Sr | Cs | Eu | Hg | Pb |
| --- | --- | --- | --- | --- | --- | --- | --- | --- |
| 0.00 to 0.31 | 0.0049 | 0.0015 | 0.0001 | 0.0001 | 0.0019 | 0.0002 | 0.0008 | 0.0004 |
| 0.31 to 0.63 | 0.0594 | 0.0166 | 0.0004 | 0.0008 | 0.0311 | 0.0016 | 0.0060 | 0.0028 |
| 0.63 to 0.94 | 0.1803 | 0.0455 | 0.0009 | 0.0028 | 0.1045 | 0.0053 | 0.0124 | 0.0089 |
| 0.94 to 1.25 | 0.2996 | 0.0665 | 0.0013 | 0.0040 | 0.1713 | 0.0089 | 0.0361 | 0.0115 |
| 1.25 to 1.56 | 0.2444 | 0.0665 | 0.0019 | 0.0053 | 0.1115 | 0.0089 | 0.0359 | 0.0144 |
| 1.56 to 1.88 | 0.2339 | 0.1099 | 0.0015 | 0.0036 | 0.0680 | 0.0077 | 0.0304 | 0.0126 |
| 1.88 to 2.19 | 0.2129 | 0.1274 | 0.0012 | 0.0038 | 0.0395 | 0.0091 | 0.0213 | 0.0107 |
| 2.19 to 2.50 | 0.2258 | 0.1580 | 0.0013 | 0.0055 | 0.0280 | 0.0100 | 0.0128 | 0.0102 |
| 2.50 to 2.81 | 0.2322 | 0.1740 | 0.0014 | 0.0064 | 0.0179 | 0.0086 | 0.0152 | 0.0087 |
| 2.81 to 3.13 | 0.1902 | 0.1543 | 0.0011 | 0.0044 | 0.0106 | 0.0083 | 0.0073 | 0.0043 |
| 3.13 to 3.44 | 0.1654 | 0.1410 | 0.0013 | 0.0065 | 0.0069 | 0.0039 | 0.0028 | 0.0028 |
| 3.44 to 3.75 | 0.1182 | 0.1025 | 0.0015 | 0.0052 | 0.0042 | 0.0023 | 0.0014 | 0.0012 |
| 3.75 to 4.07 | 0.0779 | 0.0520 | 0.0023 | 0.0128 | 0.0018 | 0.0041 | 0.0014 | 0.0034 |
| 4.07 to 4.38 | 0.0375 | 0.0252 | 0.0029 | 0.0048 | 0.0004 | 0.0028 | 0.0004 | 0.0009 |
| 4.38 to 4.69 | 0.0513 | 0.0301 | 0.0057 | 0.0079 | 0.0004 | 0.0058 | 0.0004 | 0.0010 |
| 4.69 to 5.00 | 0.0757 | 0.0511 | 0.0120 | 0.0034 | 0.0005 | 0.0048 | 0.0006 | 0.0032 |
| 5.00 to 5.32 | 0.0290 | 0.0232 | 0.0026 | 0.0021 | 0.0001 | 0.0004 | 0.0002 | 0.0004 |
| 5.32 to 5.63 | 0.0259 | 0.0222 | 0.0017 | 0.0013 | 0.0001 | 0.0002 | 0.0001 | 0.0005 |
| 5.63 to 5.94 | 0.0491 | 0.0368 | 0.0058 | 0.0045 | 0.0001 | 0.0009 | 0.0002 | 0.0008 |
| 5.94 to 6.25 | 0.0255 | 0.0229 | 0.0015 | 0.0004 | 0.0000 | 0.0003 | 0.0002 | 0.0003 |
| 6.25 to 6.57 | 0.0380 | 0.0334 | 0.0028 | 0.0005 | 0.0000 | 0.0009 | 0.0003 | 0.0002 |
| 6.57 to 6.88 | 0.0758 | 0.0618 | 0.0077 | 0.0038 | 0.0000 | 0.0019 | 0.0005 | 0.0001 |
| 6.88 to 7.19 | 0.0512 | 0.0362 | 0.0099 | 0.0038 | 0.0000 | 0.0010 | 0.0002 | 0.0001 |
| 7.19 to 7.51 | 0.0589 | 0.0473 | 0.0072 | 0.0020 | 0.0001 | 0.0009 | 0.0010 | 0.0003 |
| 7.51 to 7.82 | 0.0728 | 0.0601 | 0.0069 | 0.0025 | 0.0001 | 0.0007 | 0.0021 | 0.0003 |
| 7.82 to 8.13 | 0.0401 | 0.0333 | 0.0039 | 0.0009 | 0.0000 | 0.0002 | 0.0017 | 0.0001 |
| 8.13 to 8.44 | 0.0339 | 0.0260 | 0.0065 | 0.0004 | 0.0000 | 0.0001 | 0.0007 | 0.0001 |
| 8.44 to 8.76 | 0.0328 | 0.0269 | 0.0045 | 0.0003 | 0.0000 | 0.0001 | 0.0010 | 0.0000 |
| 8.76 to 9.07 | 0.0302 | 0.0260 | 0.0018 | 0.0001 | 0.0000 | 0.0001 | 0.0023 | 0.0000 |
| 9.07 to 9.38 | 0.0242 | 0.0200 | 0.0004 | 0.0001 | 0.0000 | 0.0000 | 0.0038 | 0.0000 |

#### Heat capacity and entropy

With x = hν/kT, a mode adds k·x²eˣ/(eˣ − 1)² to the heat capacity, k[x/(eˣ − 1) − ln(1 − e⁻ˣ)] to the entropy, and hν/2 + kT ln(1 − e⁻ˣ) to the free energy. These are averaged over the mesh, and given per atom. The mean square frequency is 15.33 THz², which corresponds to a Debye temperature of (h/k)·√(5⟨ν²⟩/3) = 243 K.

| T (K) | Free energy (meV) | Energy (meV) | Entropy (k) | Cv (k) | Cv (J/(g K)) |
| --- | --- | --- | --- | --- | --- |
| 0 | 19.92 | 19.92 | 0.0000 | 0.0000 | 0.0000 |
| 30 | 19.34 | 21.03 | 0.6534 | 1.0671 | 0.1146 |
| 40 | 18.63 | 22.11 | 1.0099 | 1.4132 | 0.1517 |
| 50 | 17.61 | 23.44 | 1.3552 | 1.6800 | 0.1803 |
| 75 | 13.83 | 27.59 | 2.1293 | 2.1275 | 0.2284 |
| 100 | 8.52 | 32.48 | 2.7811 | 2.3952 | 0.2571 |
| 125 | 1.92 | 37.84 | 3.3350 | 2.5634 | 0.2752 |
| 150 | −5.80 | 43.49 | 3.8127 | 2.6732 | 0.2870 |
| 200 | −23.99 | 55.31 | 4.6013 | 2.7999 | 0.3006 |
| 250 | −45.22 | 67.53 | 5.2338 | 2.8658 | 0.3076 |
| 300 | −68.94 | 79.97 | 5.7600 | 2.9038 | 0.3117 |
| 350 | −94.75 | 92.53 | 6.2095 | 2.9275 | 0.3143 |
| 400 | −122.37 | 105.18 | 6.6015 | 2.9433 | 0.3160 |
| 450 | −151.57 | 117.89 | 6.9489 | 2.9543 | 0.3171 |
| 500 | −182.20 | 130.64 | 7.2606 | 2.9622 | 0.3180 |
| 600 | −247.16 | 156.21 | 7.8017 | 2.9727 | 0.3191 |
| 700 | −316.42 | 181.86 | 8.2604 | 2.9790 | 0.3198 |
| 800 | −389.36 | 207.55 | 8.6585 | 2.9832 | 0.3202 |
| 900 | −465.51 | 233.27 | 9.0101 | 2.9860 | 0.3205 |
| 1000 | −544.54 | 259.01 | 9.3248 | 2.9881 | 0.3208 |

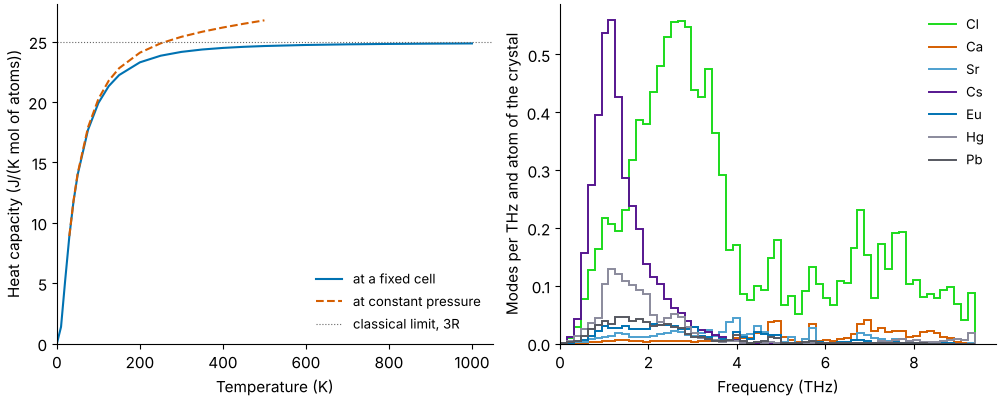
The lattice's heat capacity in ordering F3-358 (left), and the density of the phonons from which it comes, divided among the elements by their shares of each mode's kinetic energy (right). The curve at constant pressure ends before the strain from warming passes 1.7% in the mean or 3% in one direction.

#### Stiffness

The cell was strained by ±0.6% in each of the six Voigt directions, with shears as engineering strains, and its atoms were relaxed each time. x, y and z are the Cartesian axes in which the conventional cell's unit vectors are a = (1.000, 0.000, 0.001), b = (−0.001, 1.000, −0.001), c = (−0.297, −0.308, 0.904). Stresses are in GPa, and positive in tension.

| Strain | xx | yy | zz | yz | xz | xy | Energy (meV/atom) | Largest shift (Å) |
| --- | --- | --- | --- | --- | --- | --- | --- | --- |
| +xx | 0.243 | 0.061 | 0.065 | 0.001 | 0.003 | −0.002 | 0.149 | 0.029 |
| −xx | −0.253 | −0.066 | −0.070 | −0.001 | −0.003 | 0.002 | 0.153 | 0.030 |
| +yy | 0.063 | 0.181 | 0.075 | 0.003 | 0.005 | 0.002 | 0.110 | 0.072 |
| −yy | −0.065 | −0.176 | −0.077 | −0.005 | −0.004 | −0.002 | 0.108 | 0.087 |
| +zz | 0.065 | 0.073 | 0.244 | −0.001 | 0.002 | −0.001 | 0.150 | 0.031 |
| −zz | −0.070 | −0.079 | −0.256 | 0.001 | −0.002 | 0.001 | 0.153 | 0.031 |
| +yz | 0.001 | 0.004 | −0.001 | 0.048 | 0.000 | 0.002 | 0.031 | 0.022 |
| −yz | −0.002 | −0.005 | 0.001 | −0.048 | 0.000 | −0.002 | 0.029 | 0.021 |
| +xz | 0.003 | 0.004 | 0.001 | 0.000 | 0.041 | 0.000 | 0.027 | 0.016 |
| −xz | −0.004 | −0.005 | −0.002 | 0.000 | −0.041 | 0.000 | 0.027 | 0.016 |
| +xy | −0.002 | 0.001 | −0.001 | 0.002 | 0.000 | 0.049 | 0.032 | 0.012 |
| −xy | 0.002 | −0.002 | 0.000 | −0.002 | 0.000 | −0.049 | 0.032 | 0.013 |

Each column of the stiffness is the difference between two such stresses over 0.012. So C₁₁ = (0.243 − (−0.253))/0.012 = 41.3 GPa. Making the matrix symmetric and giving it the relaxed structure's symmetry changes no entry by more than 0.1 GPa.

| C (GPa) | xx | yy | zz | yz | xz | xy |
| --- | --- | --- | --- | --- | --- | --- |
| xx | 41.3 | 10.6 | 11.3 | 0.2 | 0.5 | −0.3 |
| yy | 10.6 | 29.7 | 12.6 | 0.7 | 0.7 | 0.3 |
| zz | 11.3 | 12.6 | 41.7 | −0.2 | 0.3 | −0.1 |
| yz | 0.2 | 0.7 | −0.2 | 8.0 | 0.0 | 0.3 |
| xz | 0.5 | 0.7 | 0.3 | 0.0 | 6.8 | 0.0 |
| xy | −0.3 | 0.3 | −0.1 | 0.3 | 0.0 | 8.2 |

Its least eigenvalue is 6.8 GPa, so it resists every strain. Its inverse is the compliance S, and one over the sum of S's upper left nine entries is the static bulk modulus under even pressure, 19.7 GPa.

#### Grüneisen parameters

The force constants were calculated again in each of the twelve strained cells. A mode with eigenvector e and angular frequency ω then has γᵢ = −⟨e|∂D/∂εᵢ|e⟩/(2ω²) = −∂ln ω/∂εᵢ, where D is the dynamical matrix, and its volume parameter is the mean of γ along x, y and z. The optical modes at Γ are these. Modes within 0.005 THz share their mean. No separate long-range electric term is added to the phonons, so the splitting of longitudinal from transverse optical modes is missing at Γ and rough near it.

| Mode | THz | Mostly | γ xx | γ yy | γ zz | γ volume |
| --- | --- | --- | --- | --- | --- | --- |
| 4 | 0.54 | Cs 58% | 4.38 | 2.57 | −0.72 | 2.08 |
| 5 | 0.57 | Cs 65% | 3.93 | 5.44 | −6.03 | 1.11 |
| 6 | 0.66 | Cs 49% | 4.04 | 3.83 | 1.05 | 2.98 |
| 7 | 0.68 | Cs 59% | 4.93 | 2.71 | 2.20 | 3.28 |
| 8 | 0.71 | Cs 46% | 7.94 | 4.59 | 3.28 | 5.27 |
| 9 | 0.77 | Cs 46% | 2.20 | 1.71 | 0.10 | 1.34 |
| 10 | 0.79 | Cs 49% | 5.01 | 2.03 | 1.97 | 3.00 |
| 11 | 0.81 | Cs 65% | 6.12 | 2.72 | 3.52 | 4.12 |
| 12 | 0.83 | Cs 63% | 4.93 | 6.62 | 1.95 | 4.50 |
| 13 | 0.89 | Cs 63% | 3.41 | 4.66 | 2.01 | 3.36 |
| 14 | 0.92 | Cs 68% | 3.28 | 3.53 | 1.22 | 2.68 |
| 15 | 0.95 | Cs 62% | 3.66 | 3.72 | 1.52 | 2.97 |
| 16 | 0.97 | Cs 55% | 2.32 | 2.38 | 1.42 | 2.04 |
| 17 | 0.98 | Cs 46% | 5.13 | 3.24 | 2.86 | 3.74 |
| 18 | 1.00 | Cs 41% | 4.99 | 4.66 | 0.32 | 3.32 |
| 19 | 1.01 | Cs 62% | 3.95 | 1.83 | 3.80 | 3.19 |
| 20 | 1.03 | Cs 45% | 2.75 | 2.17 | 2.33 | 2.42 |
| 21 | 1.04 | Cs 46% | 2.26 | 2.15 | 1.40 | 1.94 |
| 22 | 1.05 | Cs 46% | 2.48 | 1.03 | 1.44 | 1.65 |
| 23 | 1.07 | Cs 55% | 2.07 | 2.46 | 1.23 | 1.92 |
| 24 | 1.09 | Cs 46% | 2.65 | 1.54 | 1.59 | 1.93 |
| 25 | 1.10 | Cs 36% | 1.30 | 3.21 | 1.10 | 1.87 |
| 26 | 1.11 | Cs 50% | 1.96 | 2.27 | 1.49 | 1.91 |
| 27 | 1.14 | Cs 49% | 2.20 | 1.79 | 2.37 | 2.12 |
| 28 | 1.14 | Cs 70% | 2.20 | 1.79 | 2.37 | 2.12 |
| 29 | 1.15 | Cs 47% | 1.90 | 1.17 | 1.21 | 1.43 |
| 30 | 1.19 | Cs 65% | 2.39 | 2.56 | 2.16 | 2.37 |
| 31 | 1.20 | Cs 60% | 2.40 | 2.35 | 1.89 | 2.22 |
| 32 | 1.23 | Cs 46% | 2.46 | 3.14 | 1.73 | 2.44 |
| 33 | 1.24 | Cs 42% | 2.24 | 1.93 | 1.83 | 2.00 |
| 34 | 1.26 | Cs 34% | 1.72 | 1.10 | 1.30 | 1.37 |
| 35 | 1.28 | Cs 58% | 2.75 | 2.68 | 1.68 | 2.37 |
| 36 | 1.31 | Cs 55% | 2.55 | 2.32 | 1.08 | 1.98 |
| 37 | 1.32 | Cs 47% | 1.90 | 1.25 | 1.40 | 1.52 |
| 38 | 1.32 | Cs 55% | 1.86 | 1.69 | 1.67 | 1.74 |
| 39 | 1.34 | Cs 38% | 2.06 | 0.91 | 1.18 | 1.38 |
| 40 | 1.35 | Cs 58% | 2.61 | 1.83 | 2.06 | 2.17 |
| 41 | 1.38 | Cs 59% | 3.45 | 1.58 | 3.43 | 2.82 |
| 42 | 1.39 | Cs 39% | 1.28 | 1.55 | 1.65 | 1.49 |
| 43 | 1.41 | Cs 61% | 2.36 | 2.92 | 1.48 | 2.25 |
| 44 | 1.44 | Cl 37% | 1.72 | 0.74 | 3.09 | 1.85 |
| 45 | 1.44 | Cs 42% | 1.37 | 1.54 | 1.38 | 1.43 |
| 46 | 1.45 | Cs 31% | 1.75 | 0.15 | 1.63 | 1.18 |
| 47 | 1.47 | Cs 41% | 2.13 | 0.86 | 1.89 | 1.62 |
| 48 | 1.48 | Cs 59% | 2.13 | 0.86 | 1.89 | 1.62 |
| 49 | 1.50 | Cs 46% | 2.34 | 1.03 | 2.15 | 1.84 |
| 50 | 1.52 | Cs 61% | 2.57 | 1.45 | 1.85 | 1.96 |
| 51 | 1.54 | Cs 54% | 2.17 | 0.34 | 2.45 | 1.65 |
| 52 | 1.56 | Cs 62% | 2.01 | 1.45 | 2.38 | 1.95 |
| 53 | 1.58 | Cs 55% | 2.33 | 0.55 | 2.10 | 1.66 |
| 54 | 1.61 | Cs 51% | 2.74 | 1.95 | 4.02 | 2.90 |
| 55 | 1.63 | Cl 40% | 2.61 | 1.09 | 3.04 | 2.25 |
| 56 | 1.67 | Cl 41% | 2.89 | 2.12 | 3.98 | 3.00 |
| 57 | 1.70 | Cs 45% | 2.43 | −0.27 | 3.16 | 1.77 |
| 58 | 1.72 | Cl 56% | 3.74 | 1.32 | 2.96 | 2.67 |
| 59 | 1.74 | Cl 54% | 3.87 | 0.11 | 2.51 | 2.16 |
| 60 | 1.77 | Cl 49% | 3.17 | 2.04 | 2.36 | 2.52 |
| 61 | 1.81 | Cl 74% | 3.85 | 1.00 | 3.33 | 2.72 |
| 62 | 1.82 | Cl 63% | 1.32 | −2.03 | 3.02 | 0.77 |
| 63 | 1.85 | Cl 39% | 3.51 | 1.49 | 3.19 | 2.73 |
| 64 | 1.91 | Cl 51% | 2.84 | 0.08 | 2.10 | 1.68 |
| 65 | 1.94 | Cl 50% | 4.96 | 1.94 | 2.15 | 3.02 |
| 66 | 1.98 | Cl 67% | 3.40 | 1.64 | 2.35 | 2.47 |
| 67 | 1.99 | Cl 79% | 3.30 | 3.17 | 2.61 | 3.03 |
| 68 | 2.02 | Cl 74% | 2.36 | 1.55 | 2.43 | 2.11 |
| 69 | 2.05 | Cl 73% | 3.57 | 1.41 | 2.57 | 2.52 |
| 70 | 2.08 | Cl 61% | 2.53 | 2.25 | 1.41 | 2.06 |
| 71 | 2.09 | Cl 75% | 2.78 | 0.71 | 3.28 | 2.26 |
| 72 | 2.14 | Cl 70% | 3.37 | 3.21 | 2.34 | 2.97 |
| 73 | 2.15 | Cl 63% | 2.51 | 2.07 | 2.62 | 2.40 |
| 74 | 2.18 | Cl 71% | 2.40 | 2.87 | 1.97 | 2.41 |
| 75 | 2.21 | Cl 73% | 2.12 | 2.27 | 1.58 | 1.99 |
| 76 | 2.22 | Cl 79% | 2.51 | 1.88 | 3.43 | 2.61 |
| 77 | 2.25 | Cl 76% | 2.69 | 3.00 | 0.83 | 2.17 |
| 78 | 2.27 | Cl 83% | 2.52 | 1.44 | 2.49 | 2.15 |
| 79 | 2.30 | Cl 74% | 2.52 | 2.26 | 1.68 | 2.15 |
| 80 | 2.31 | Cl 70% | 2.14 | 0.96 | 1.87 | 1.66 |
| 81 | 2.35 | Cl 73% | 2.63 | 1.27 | 2.05 | 1.98 |
| 82 | 2.37 | Cl 70% | 2.83 | 0.41 | 2.08 | 1.78 |
| 83 | 2.41 | Cl 79% | 2.96 | 1.66 | 1.67 | 2.10 |
| 84 | 2.42 | Cl 84% | 3.13 | 1.90 | 1.28 | 2.11 |
| 85 | 2.45 | Cl 79% | 1.71 | 2.76 | 1.17 | 1.88 |
| 86 | 2.47 | Cl 77% | 2.43 | 1.38 | 2.08 | 1.97 |
| 87 | 2.48 | Cl 85% | 2.21 | 1.04 | 1.93 | 1.73 |
| 88 | 2.50 | Cl 78% | 2.14 | 1.81 | 2.02 | 1.99 |
| 89 | 2.53 | Cl 71% | 2.04 | 1.61 | 1.93 | 1.86 |
| 90 | 2.54 | Cl 85% | 2.09 | 3.54 | 2.09 | 2.57 |
| 91 | 2.55 | Cl 79% | 2.26 | 0.61 | 2.18 | 1.68 |
| 92 | 2.59 | Cl 80% | 2.83 | 2.09 | 1.26 | 2.06 |
| 93 | 2.62 | Cl 75% | 2.15 | 0.78 | 1.55 | 1.50 |
| 94 | 2.65 | Cl 78% | 2.09 | 1.93 | 1.92 | 1.98 |
| 95 | 2.66 | Cl 87% | 2.34 | 2.33 | 1.74 | 2.14 |
| 96 | 2.67 | Cl 84% | 2.39 | 1.89 | 1.76 | 2.01 |
| 97 | 2.68 | Cl 64% | 2.14 | 1.72 | 2.10 | 1.98 |
| 98 | 2.72 | Cl 79% | 2.53 | 1.26 | 1.05 | 1.62 |
| 99 | 2.73 | Cl 83% | 1.76 | 0.96 | 1.72 | 1.48 |
| 100 | 2.74 | Cl 78% | 2.07 | 2.03 | 1.93 | 2.01 |
| 101 | 2.76 | Cl 86% | 1.70 | 0.94 | 1.45 | 1.36 |
| 102 | 2.79 | Cl 71% | 1.79 | 0.83 | 2.00 | 1.54 |
| 103 | 2.80 | Cl 80% | 2.21 | 1.53 | 1.01 | 1.59 |
| 104 | 2.83 | Cl 81% | 2.13 | 0.63 | 1.78 | 1.51 |
| 105 | 2.85 | Cl 80% | 1.83 | 1.61 | 1.60 | 1.68 |
| 106 | 2.87 | Cl 82% | 1.84 | 1.18 | 1.78 | 1.60 |
| 107 | 2.89 | Cl 81% | 2.07 | 2.04 | 1.33 | 1.81 |
| 108 | 2.92 | Cl 75% | 2.34 | 0.22 | 1.12 | 1.23 |
| 109 | 2.94 | Cl 82% | 2.22 | 1.31 | 1.46 | 1.66 |
| 110 | 2.96 | Cl 78% | 1.67 | 0.91 | 2.15 | 1.57 |
| 111 | 3.00 | Cl 75% | 0.93 | 2.01 | 1.54 | 1.50 |
| 112 | 3.08 | Cl 69% | 1.38 | 1.95 | 1.22 | 1.52 |
| 113 | 3.09 | Cl 86% | 1.73 | 1.08 | 2.09 | 1.63 |
| 114 | 3.11 | Cl 66% | 0.96 | 2.43 | 1.08 | 1.49 |
| 115 | 3.17 | Cl 81% | 1.75 | 1.09 | 2.06 | 1.64 |
| 116 | 3.20 | Cl 85% | 1.81 | 1.19 | 2.19 | 1.73 |
| 117 | 3.22 | Cl 92% | 1.55 | 1.42 | 1.49 | 1.49 |
| 118 | 3.26 | Cl 84% | 1.82 | 1.43 | 2.41 | 1.89 |
| 119 | 3.26 | Cl 89% | 1.69 | 1.44 | 1.46 | 1.53 |
| 120 | 3.29 | Cl 87% | 1.71 | 1.36 | 1.62 | 1.56 |
| 121 | 3.33 | Cl 91% | 2.07 | 1.98 | 2.26 | 2.11 |
| 122 | 3.34 | Cl 89% | 1.67 | 1.71 | 1.58 | 1.65 |
| 123 | 3.37 | Cl 91% | 1.33 | 1.66 | 0.87 | 1.29 |
| 124 | 3.41 | Cl 88% | 1.62 | 1.92 | 1.77 | 1.77 |
| 125 | 3.47 | Cl 73% | 0.87 | 1.63 | 1.20 | 1.23 |
| 126 | 3.51 | Cl 84% | 1.16 | 1.37 | 1.78 | 1.44 |
| 127 | 3.61 | Cl 96% | 1.16 | 1.29 | 1.11 | 1.19 |
| 128 | 3.65 | Cl 95% | 1.38 | 1.20 | 1.26 | 1.28 |
| 129 | 3.71 | Cl 84% | 2.02 | 1.03 | 2.60 | 1.88 |
| 130 | 3.76 | Cl 89% | 1.81 | 0.83 | 1.86 | 1.50 |
| 131 | 3.83 | Cl 79% | 1.55 | 0.69 | 2.82 | 1.69 |
| 132 | 3.91 | Cl 41% | 0.08 | 2.85 | 0.31 | 1.08 |
| 133 | 3.96 | Cl 61% | 0.96 | 1.04 | 1.93 | 1.31 |
| 134 | 4.03 | Cl 45% | 0.37 | 1.85 | 1.39 | 1.20 |
| 135 | 4.05 | Cl 69% | 1.48 | 1.20 | 2.71 | 1.79 |
| 136 | 4.44 | Cl 58% | 0.87 | −0.67 | 3.22 | 1.14 |
| 137 | 4.50 | Cl 58% | 0.26 | 3.66 | 0.39 | 1.44 |
| 138 | 4.59 | Cl 66% | 1.75 | −3.19 | −0.86 | −0.77 |
| 139 | 4.61 | Cl 56% | 2.21 | −1.39 | −0.31 | 0.17 |
| 140 | 4.71 | Cl 73% | 2.08 | −2.28 | −0.02 | −0.07 |
| 141 | 4.76 | Cl 88% | 1.22 | −3.46 | 0.08 | −0.72 |
| 142 | 4.84 | Cl 59% | 1.99 | −0.22 | −0.01 | 0.59 |
| 143 | 4.88 | Cl 60% | 0.64 | 1.19 | 0.53 | 0.79 |
| 144 | 4.91 | Cl 62% | 0.11 | 1.21 | 1.24 | 0.85 |
| 145 | 4.99 | Cl 62% | 2.48 | 0.12 | 0.54 | 1.05 |
| 146 | 5.11 | Cl 85% | 0.19 | −0.73 | 0.74 | 0.07 |
| 147 | 5.17 | Cl 95% | 0.60 | 5.12 | 0.12 | 1.95 |
| 148 | 5.21 | Cl 94% | 0.30 | −1.94 | 0.88 | −0.25 |
| 149 | 5.64 | Cl 66% | −0.24 | 4.39 | 1.37 | 1.84 |
| 150 | 5.67 | Cl 47% | −0.07 | 0.14 | 2.61 | 0.90 |
| 151 | 5.93 | Cl 95% | −0.34 | 2.37 | 1.79 | 1.28 |
| 152 | 6.19 | Cl 94% | 1.17 | 1.11 | 1.92 | 1.40 |
| 153 | 6.34 | Cl 95% | 0.91 | 0.55 | 1.67 | 1.04 |
| 154 | 6.40 | Cl 93% | 0.82 | 0.50 | 1.91 | 1.08 |
| 155 | 6.62 | Cl 90% | −0.06 | 4.38 | 0.14 | 1.48 |
| 156 | 6.74 | Cl 89% | 1.50 | 1.05 | 0.62 | 1.06 |
| 157 | 6.79 | Cl 82% | 0.08 | 1.39 | 1.61 | 1.03 |
| 158 | 6.84 | Cl 82% | 0.61 | 3.34 | 0.04 | 1.33 |
| 159 | 6.89 | Cl 78% | 2.01 | 1.42 | 0.26 | 1.23 |
| 160 | 6.91 | Cl 56% | −0.18 | 3.56 | 0.70 | 1.36 |
| 161 | 7.00 | Cl 70% | 0.03 | 1.87 | 0.44 | 0.78 |
| 162 | 7.05 | Cl 60% | 0.23 | 2.10 | 0.25 | 0.86 |
| 163 | 7.11 | Ca 58% | 3.47 | 0.19 | 0.89 | 1.52 |
| 164 | 7.18 | Cl 75% | 3.21 | 0.71 | 0.78 | 1.56 |
| 165 | 7.27 | Cl 96% | 1.68 | 0.55 | 0.59 | 0.94 |
| 166 | 7.42 | Cl 87% | 1.25 | 0.49 | 1.35 | 1.03 |
| 167 | 7.44 | Ca 56% | 3.65 | 0.04 | −0.39 | 1.10 |
| 168 | 7.54 | Cl 90% | 0.87 | 0.17 | 1.45 | 0.83 |
| 169 | 7.59 | Cl 89% | 1.10 | 0.55 | 1.63 | 1.09 |
| 170 | 7.68 | Cl 89% | 0.54 | −0.56 | 1.42 | 0.47 |
| 171 | 7.72 | Cl 86% | 1.86 | −4.29 | −1.41 | −1.28 |
| 172 | 7.87 | Cl 95% | 0.49 | −0.25 | 0.71 | 0.31 |
| 173 | 8.06 | Cl 88% | −0.01 | 0.07 | 1.42 | 0.49 |
| 174 | 8.12 | Cl 83% | 2.03 | −5.11 | −1.52 | −1.54 |
| 175 | 8.21 | Cl 82% | −0.27 | 0.17 | 1.94 | 0.61 |
| 176 | 8.32 | Cl 72% | −0.13 | −0.21 | 2.55 | 0.74 |
| 177 | 8.55 | Cl 99% | 0.15 | −1.06 | 0.48 | −0.14 |
| 178 | 8.71 | Cl 91% | −0.03 | −1.43 | 1.14 | −0.11 |
| 179 | 9.00 | Cl 86% | −0.89 | −3.98 | 1.09 | −1.26 |
| 180 | 9.34 | Cl 82% | −1.25 | −3.87 | 0.92 | −1.40 |

Over the whole mesh, with the branches numbered by frequency at each wave vector:

| Branch | Range (THz) | Mean γ | Its standard deviation | Heat capacity at 300 K (k) | Mostly |
| --- | --- | --- | --- | --- | --- |
| 1 | 0.92i to 0.50 | −8.34 | 17.87 | 0.812 | Cs 39% |
| 2 | 0.14 to 0.58 | −0.58 | 2.39 | 1.000 | Cs 49% |
| 3 | 0.25 to 0.62 | 1.59 | 2.39 | 0.999 | Cs 55% |
| 4 | 0.53 to 0.65 | 2.53 | 1.58 | 0.999 | Cs 58% |
| 5 | 0.57 to 0.68 | 1.67 | 1.14 | 0.999 | Cs 56% |
| 6 | 0.60 to 0.74 | 2.22 | 0.92 | 0.999 | Cs 55% |
| 7 | 0.65 to 0.77 | 2.68 | 1.32 | 0.999 | Cs 57% |
| 8 | 0.71 to 0.79 | 2.81 | 1.15 | 0.999 | Cs 57% |
| 9 | 0.75 to 0.82 | 2.59 | 0.87 | 0.999 | Cs 57% |
| 10 | 0.77 to 0.84 | 2.75 | 0.71 | 0.999 | Cs 58% |
| 11 | 0.81 to 0.87 | 2.88 | 0.76 | 0.999 | Cs 60% |
| 12 | 0.83 to 0.89 | 2.71 | 0.73 | 0.998 | Cs 60% |
| 13 | 0.85 to 0.92 | 2.46 | 0.49 | 0.998 | Cs 60% |
| 14 | 0.87 to 0.95 | 2.36 | 0.51 | 0.998 | Cs 57% |
| 15 | 0.90 to 0.96 | 2.27 | 0.45 | 0.998 | Cs 59% |
| 16 | 0.92 to 0.98 | 2.32 | 0.45 | 0.998 | Cs 59% |
| 17 | 0.95 to 0.99 | 2.35 | 0.42 | 0.998 | Cs 57% |
| 18 | 0.96 to 1.01 | 2.39 | 0.47 | 0.998 | Cs 57% |
| 19 | 0.98 to 1.03 | 2.34 | 0.37 | 0.998 | Cs 56% |
| 20 | 1.00 to 1.04 | 2.40 | 0.36 | 0.998 | Cs 56% |
| 21 | 1.02 to 1.05 | 2.37 | 0.34 | 0.998 | Cs 56% |
| 22 | 1.04 to 1.08 | 2.32 | 0.40 | 0.998 | Cs 57% |
| 23 | 1.05 to 1.10 | 2.33 | 0.37 | 0.998 | Cs 56% |
| 24 | 1.07 to 1.11 | 2.42 | 0.39 | 0.997 | Cs 57% |
| 25 | 1.09 to 1.13 | 2.44 | 0.37 | 0.997 | Cs 57% |
| 26 | 1.10 to 1.14 | 2.41 | 0.37 | 0.997 | Cs 57% |
| 27 | 1.11 to 1.17 | 2.50 | 0.38 | 0.997 | Cs 57% |
| 28 | 1.14 to 1.18 | 2.37 | 0.30 | 0.997 | Cs 58% |
| 29 | 1.15 to 1.20 | 2.38 | 0.31 | 0.997 | Cs 58% |
| 30 | 1.17 to 1.21 | 2.39 | 0.29 | 0.997 | Cs 59% |
| 31 | 1.18 to 1.24 | 2.35 | 0.30 | 0.997 | Cs 57% |
| 32 | 1.20 to 1.25 | 2.31 | 0.27 | 0.997 | Cs 57% |
| 33 | 1.21 to 1.28 | 2.23 | 0.26 | 0.997 | Cs 55% |
| 34 | 1.23 to 1.29 | 2.23 | 0.24 | 0.997 | Cs 55% |
| 35 | 1.24 to 1.30 | 2.14 | 0.26 | 0.997 | Cs 55% |
| 36 | 1.26 to 1.33 | 2.10 | 0.29 | 0.996 | Cs 54% |
| 37 | 1.28 to 1.35 | 2.04 | 0.28 | 0.996 | Cs 50% |
| 38 | 1.30 to 1.39 | 2.03 | 0.25 | 0.996 | Cs 48% |
| 39 | 1.31 to 1.41 | 2.07 | 0.28 | 0.996 | Cs 48% |
| 40 | 1.34 to 1.44 | 2.07 | 0.29 | 0.996 | Cs 45% |
| 41 | 1.36 to 1.47 | 2.08 | 0.35 | 0.996 | Cs 44% |
| 42 | 1.38 to 1.49 | 2.05 | 0.30 | 0.996 | Cs 42% |
| 43 | 1.39 to 1.52 | 2.04 | 0.35 | 0.996 | Cs 40% |
| 44 | 1.42 to 1.55 | 1.98 | 0.31 | 0.995 | Cs 39% |
| 45 | 1.43 to 1.57 | 2.06 | 0.35 | 0.995 | Cs 38% |
| 46 | 1.45 to 1.59 | 2.02 | 0.39 | 0.995 | Cs 36% |
| 47 | 1.46 to 1.62 | 2.04 | 0.38 | 0.995 | Cl 37% |
| 48 | 1.48 to 1.64 | 2.08 | 0.36 | 0.995 | Cl 38% |
| 49 | 1.51 to 1.66 | 2.11 | 0.37 | 0.995 | Cl 40% |
| 50 | 1.53 to 1.69 | 2.23 | 0.34 | 0.995 | Cl 41% |
| 51 | 1.54 to 1.72 | 2.16 | 0.33 | 0.994 | Cl 41% |
| 52 | 1.57 to 1.74 | 2.22 | 0.37 | 0.994 | Cl 42% |
| 53 | 1.58 to 1.76 | 2.21 | 0.36 | 0.994 | Cl 42% |
| 54 | 1.60 to 1.79 | 2.34 | 0.38 | 0.994 | Cl 44% |
| 55 | 1.62 to 1.80 | 2.33 | 0.31 | 0.994 | Cl 46% |
| 56 | 1.67 to 1.81 | 2.42 | 0.32 | 0.994 | Cl 50% |
| 57 | 1.70 to 1.83 | 2.40 | 0.32 | 0.993 | Cl 50% |
| 58 | 1.73 to 1.86 | 2.36 | 0.27 | 0.993 | Cl 51% |
| 59 | 1.75 to 1.88 | 2.27 | 0.24 | 0.993 | Cl 51% |
| 60 | 1.77 to 1.89 | 2.30 | 0.31 | 0.993 | Cl 50% |
| 61 | 1.80 to 1.91 | 2.31 | 0.28 | 0.993 | Cl 51% |
| 62 | 1.82 to 1.93 | 2.36 | 0.25 | 0.993 | Cl 51% |
| 63 | 1.86 to 1.95 | 2.26 | 0.26 | 0.992 | Cl 50% |
| 64 | 1.88 to 1.97 | 2.30 | 0.30 | 0.992 | Cl 54% |
| 65 | 1.91 to 1.99 | 2.36 | 0.29 | 0.992 | Cl 54% |
| 66 | 1.93 to 2.01 | 2.37 | 0.30 | 0.992 | Cl 58% |
| 67 | 1.96 to 2.03 | 2.29 | 0.24 | 0.992 | Cl 63% |
| 68 | 1.99 to 2.05 | 2.25 | 0.24 | 0.991 | Cl 64% |
| 69 | 2.01 to 2.07 | 2.21 | 0.25 | 0.991 | Cl 63% |
| 70 | 2.04 to 2.11 | 2.16 | 0.26 | 0.991 | Cl 62% |
| 71 | 2.07 to 2.12 | 2.04 | 0.28 | 0.991 | Cl 63% |
| 72 | 2.10 to 2.15 | 2.10 | 0.33 | 0.990 | Cl 64% |
| 73 | 2.12 to 2.17 | 2.15 | 0.27 | 0.990 | Cl 64% |
| 74 | 2.15 to 2.19 | 2.12 | 0.29 | 0.990 | Cl 66% |
| 75 | 2.17 to 2.22 | 2.05 | 0.32 | 0.990 | Cl 67% |
| 76 | 2.19 to 2.25 | 1.98 | 0.24 | 0.990 | Cl 67% |
| 77 | 2.21 to 2.27 | 2.02 | 0.22 | 0.989 | Cl 68% |
| 78 | 2.23 to 2.30 | 2.02 | 0.25 | 0.989 | Cl 69% |
| 79 | 2.25 to 2.32 | 1.93 | 0.20 | 0.989 | Cl 68% |
| 80 | 2.28 to 2.34 | 1.93 | 0.24 | 0.989 | Cl 69% |
| 81 | 2.30 to 2.37 | 1.90 | 0.23 | 0.988 | Cl 69% |
| 82 | 2.32 to 2.39 | 1.89 | 0.18 | 0.988 | Cl 71% |
| 83 | 2.34 to 2.42 | 1.95 | 0.21 | 0.988 | Cl 72% |
| 84 | 2.36 to 2.44 | 1.90 | 0.21 | 0.988 | Cl 72% |
| 85 | 2.38 to 2.45 | 1.86 | 0.20 | 0.988 | Cl 71% |
| 86 | 2.41 to 2.47 | 1.79 | 0.21 | 0.987 | Cl 72% |
| 87 | 2.43 to 2.50 | 1.80 | 0.19 | 0.987 | Cl 72% |
| 88 | 2.46 to 2.52 | 1.72 | 0.19 | 0.987 | Cl 73% |
| 89 | 2.47 to 2.54 | 1.72 | 0.20 | 0.987 | Cl 72% |
| 90 | 2.51 to 2.57 | 1.74 | 0.21 | 0.986 | Cl 72% |
| 91 | 2.53 to 2.60 | 1.69 | 0.17 | 0.986 | Cl 73% |
| 92 | 2.55 to 2.62 | 1.72 | 0.17 | 0.986 | Cl 75% |
| 93 | 2.57 to 2.64 | 1.66 | 0.17 | 0.986 | Cl 74% |
| 94 | 2.59 to 2.66 | 1.63 | 0.17 | 0.985 | Cl 74% |
| 95 | 2.62 to 2.69 | 1.64 | 0.16 | 0.985 | Cl 74% |
| 96 | 2.64 to 2.71 | 1.70 | 0.18 | 0.985 | Cl 74% |
| 97 | 2.66 to 2.73 | 1.67 | 0.17 | 0.985 | Cl 74% |
| 98 | 2.68 to 2.74 | 1.64 | 0.15 | 0.984 | Cl 76% |
| 99 | 2.70 to 2.76 | 1.59 | 0.15 | 0.984 | Cl 76% |
| 100 | 2.72 to 2.79 | 1.54 | 0.13 | 0.984 | Cl 76% |
| 101 | 2.75 to 2.81 | 1.57 | 0.12 | 0.984 | Cl 79% |
| 102 | 2.77 to 2.84 | 1.54 | 0.14 | 0.983 | Cl 80% |
| 103 | 2.80 to 2.88 | 1.49 | 0.13 | 0.983 | Cl 81% |
| 104 | 2.82 to 2.91 | 1.53 | 0.12 | 0.983 | Cl 81% |
| 105 | 2.84 to 2.93 | 1.58 | 0.13 | 0.983 | Cl 82% |
| 106 | 2.86 to 2.95 | 1.59 | 0.14 | 0.982 | Cl 82% |
| 107 | 2.89 to 2.97 | 1.58 | 0.16 | 0.982 | Cl 81% |
| 108 | 2.90 to 2.99 | 1.59 | 0.14 | 0.982 | Cl 80% |
| 109 | 2.94 to 3.02 | 1.67 | 0.16 | 0.981 | Cl 81% |
| 110 | 2.96 to 3.05 | 1.53 | 0.13 | 0.981 | Cl 78% |
| 111 | 2.99 to 3.08 | 1.49 | 0.11 | 0.981 | Cl 82% |
| 112 | 3.02 to 3.11 | 1.52 | 0.13 | 0.980 | Cl 80% |
| 113 | 3.06 to 3.16 | 1.63 | 0.19 | 0.980 | Cl 84% |
| 114 | 3.08 to 3.17 | 1.64 | 0.17 | 0.979 | Cl 84% |
| 115 | 3.13 to 3.21 | 1.54 | 0.15 | 0.979 | Cl 85% |
| 116 | 3.16 to 3.26 | 1.54 | 0.17 | 0.978 | Cl 85% |
| 117 | 3.19 to 3.28 | 1.58 | 0.16 | 0.978 | Cl 84% |
| 118 | 3.22 to 3.31 | 1.51 | 0.18 | 0.978 | Cl 83% |
| 119 | 3.26 to 3.34 | 1.53 | 0.21 | 0.977 | Cl 84% |
| 120 | 3.29 to 3.37 | 1.56 | 0.21 | 0.977 | Cl 85% |
| 121 | 3.33 to 3.39 | 1.57 | 0.22 | 0.976 | Cl 86% |
| 122 | 3.34 to 3.44 | 1.48 | 0.15 | 0.976 | Cl 88% |
| 123 | 3.38 to 3.47 | 1.44 | 0.15 | 0.975 | Cl 89% |
| 124 | 3.40 to 3.49 | 1.41 | 0.13 | 0.975 | Cl 88% |
| 125 | 3.46 to 3.52 | 1.35 | 0.10 | 0.974 | Cl 87% |
| 126 | 3.49 to 3.56 | 1.32 | 0.09 | 0.974 | Cl 88% |
| 127 | 3.54 to 3.64 | 1.30 | 0.10 | 0.973 | Cl 89% |
| 128 | 3.57 to 3.66 | 1.27 | 0.11 | 0.972 | Cl 88% |
| 129 | 3.63 to 3.72 | 1.48 | 0.26 | 0.972 | Cl 85% |
| 130 | 3.66 to 3.76 | 1.41 | 0.19 | 0.971 | Cl 83% |
| 131 | 3.70 to 3.86 | 1.41 | 0.26 | 0.970 | Cl 74% |
| 132 | 3.78 to 3.92 | 1.33 | 0.28 | 0.969 | Cl 67% |
| 133 | 3.82 to 3.99 | 1.26 | 0.22 | 0.968 | Cl 64% |
| 134 | 3.89 to 4.07 | 1.24 | 0.22 | 0.967 | Cl 65% |
| 135 | 3.94 to 4.12 | 1.37 | 0.37 | 0.966 | Cl 66% |
| 136 | 4.04 to 4.45 | 1.10 | 0.59 | 0.964 | Cl 63% |
| 137 | 4.17 to 4.48 | 0.89 | 0.30 | 0.962 | Cl 72% |
| 138 | 4.22 to 4.59 | 1.03 | 0.47 | 0.959 | Cl 58% |
| 139 | 4.35 to 4.63 | 1.08 | 0.40 | 0.958 | Cl 55% |
| 140 | 4.52 to 4.70 | 0.87 | 0.53 | 0.956 | Cl 65% |
| 141 | 4.55 to 4.78 | 0.49 | 0.52 | 0.954 | Cl 63% |
| 142 | 4.74 to 4.87 | 0.25 | 0.39 | 0.952 | Cl 66% |
| 143 | 4.81 to 4.92 | 0.31 | 0.65 | 0.951 | Cl 67% |
| 144 | 4.86 to 4.98 | 0.20 | 0.42 | 0.950 | Cl 68% |
| 145 | 4.92 to 5.05 | 0.34 | 0.36 | 0.949 | Cl 73% |
| 146 | 5.05 to 5.23 | −0.25 | 0.30 | 0.945 | Cl 78% |
| 147 | 5.11 to 5.59 | 0.73 | 0.57 | 0.941 | Cl 87% |
| 148 | 5.28 to 5.67 | 1.41 | 0.20 | 0.937 | Cl 80% |
| 149 | 5.53 to 5.77 | 1.31 | 0.32 | 0.935 | Cl 72% |
| 150 | 5.63 to 5.86 | 1.22 | 0.19 | 0.933 | Cl 69% |
| 151 | 5.68 to 6.12 | 1.20 | 0.37 | 0.929 | Cl 88% |
| 152 | 5.88 to 6.17 | 1.04 | 0.42 | 0.926 | Cl 90% |
| 153 | 5.95 to 6.36 | 1.02 | 0.29 | 0.922 | Cl 91% |
| 154 | 6.34 to 6.46 | 1.07 | 0.13 | 0.917 | Cl 90% |
| 155 | 6.40 to 6.62 | 1.08 | 0.43 | 0.914 | Cl 88% |
| 156 | 6.47 to 6.78 | 0.85 | 0.46 | 0.912 | Cl 79% |
| 157 | 6.64 to 6.80 | 1.29 | 0.13 | 0.909 | Cl 85% |
| 158 | 6.67 to 6.84 | 1.23 | 0.11 | 0.908 | Cl 82% |
| 159 | 6.77 to 6.90 | 1.18 | 0.31 | 0.906 | Cl 76% |
| 160 | 6.84 to 6.93 | 1.32 | 0.13 | 0.905 | Cl 77% |
| 161 | 6.92 to 7.08 | 1.28 | 0.14 | 0.903 | Cl 73% |
| 162 | 6.99 to 7.18 | 1.27 | 0.32 | 0.900 | Cl 63% |
| 163 | 7.13 to 7.33 | 0.68 | 0.86 | 0.896 | Cl 76% |
| 164 | 7.19 to 7.35 | 0.89 | 0.37 | 0.894 | Cl 79% |
| 165 | 7.26 to 7.42 | 0.66 | 0.35 | 0.892 | Cl 85% |
| 166 | 7.35 to 7.56 | 0.59 | 0.36 | 0.890 | Cl 80% |
| 167 | 7.45 to 7.62 | 0.48 | 0.52 | 0.887 | Cl 82% |
| 168 | 7.54 to 7.68 | 0.58 | 0.38 | 0.885 | Cl 82% |
| 169 | 7.60 to 7.74 | 0.70 | 0.35 | 0.883 | Cl 81% |
| 170 | 7.65 to 7.81 | 0.25 | 0.57 | 0.881 | Cl 83% |
| 171 | 7.73 to 7.95 | 0.34 | 0.35 | 0.879 | Cl 82% |
| 172 | 7.88 to 8.10 | 0.21 | 0.29 | 0.875 | Cl 83% |
| 173 | 7.95 to 8.23 | 0.49 | 0.46 | 0.870 | Cl 81% |
| 174 | 8.10 to 8.51 | 0.09 | 0.54 | 0.866 | Cl 81% |
| 175 | 8.20 to 8.58 | 0.68 | 0.14 | 0.862 | Cl 73% |
| 176 | 8.33 to 8.80 | 0.41 | 0.14 | 0.857 | Cl 74% |
| 177 | 8.55 to 8.88 | −0.21 | 0.11 | 0.852 | Cl 90% |
| 178 | 8.69 to 9.00 | −0.23 | 0.11 | 0.849 | Cl 88% |
| 179 | 9.01 to 9.15 | −1.05 | 0.11 | 0.842 | Cl 85% |
| 180 | 9.31 to 9.38 | −1.33 | 0.05 | 0.833 | Cl 82% |

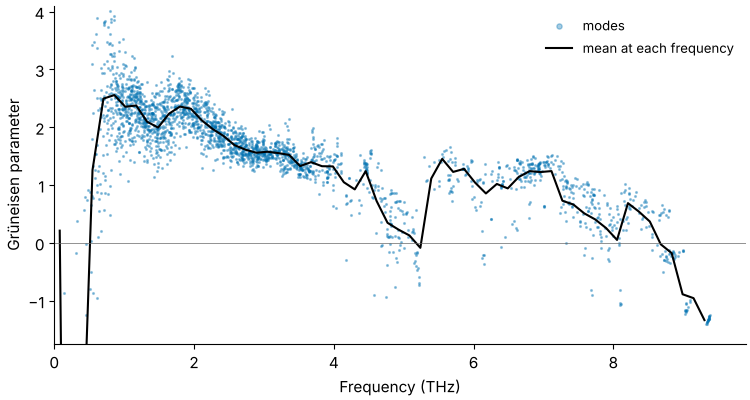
The volume Grüneisen parameters of 2,500 modes of ordering F3-358 picked at random from the mesh, of which 21 lie outside the plot. A positive one softens as the crystal swells. Modes with a negative one hold 5.0% of the heat capacity at 300 K.

#### Expansion to first order

Warming at a fixed cell builds up a thermal pressure, positive in compression, whose slope with temperature is Σ c·γᵢ/V over the modes, where c is a mode's heat capacity. Letting the cell yield turns that into α = S·Σ c·γ/V. At 300 K, Cv = 2.9038 k per atom and V = 32.031 Å³ per atom, so Cv/V = 1.2516 MPa/K.

| Direction | γ, weighted by heat capacity | Thermal pressure's slope (MPa/K) | α (10⁻⁶/K) |
| --- | --- | --- | --- |
| xx | 2.098 | 2.626 | 51.53 |
| yy | 1.116 | 1.397 | 16.15 |
| zz | 1.568 | 1.962 | 28.17 |
| yz | 0.086 | 0.107 | 11.52 |
| xz | 0.096 | 0.120 | 10.45 |
| xy | −0.029 | −0.037 | −3.27 |

The first three add up to a volume coefficient of 95.8×10⁻⁶/K, and the shears are engineering strains. The tensor's principal values are 13.5, 29.7, 52.6×10⁻⁶/K. Zero-point motion alone swells the static cell by 0.56% in volume. The heat capacity at constant pressure adds T·V·α·C·α, which is 0.1502 k per atom at 300 K.

| T (K) | γ = αBV/Cv | α along a (10⁻⁶/K) | along b | along c | α volume | Volume over the static one (%) | Cp (J/(K mol of atoms)) |
| --- | --- | --- | --- | --- | --- | --- | --- |
| 30 | 1.842 | 27.00 | 6.44 | 6.30 | 43.08 | 0.603 | 8.900 |
| 40 | 1.818 | 33.10 | 9.63 | 9.88 | 56.28 | 0.654 | 11.810 |
| 50 | 1.781 | 37.30 | 11.84 | 12.52 | 65.57 | 0.715 | 14.068 |
| 75 | 1.696 | 43.36 | 14.80 | 16.59 | 79.05 | 0.898 | 17.902 |
| 100 | 1.634 | 46.45 | 15.90 | 18.82 | 85.76 | 1.104 | 20.246 |
| 125 | 1.593 | 48.22 | 16.26 | 20.16 | 89.46 | 1.324 | 21.764 |
| 150 | 1.565 | 49.33 | 16.35 | 21.01 | 91.68 | 1.551 | 22.795 |
| 200 | 1.533 | 50.56 | 16.30 | 21.99 | 94.05 | 2.016 | 24.079 |
| 250 | 1.516 | 51.18 | 16.22 | 22.49 | 95.20 | 2.489 | 24.853 |
| 300 | 1.506 | 51.54 | 16.15 | 22.78 | 95.85 | 2.967 | 25.392 |
| 350 | 1.500 | 51.76 | 16.10 | 22.96 | 96.24 | 3.447 | 25.811 |
| 400 | 1.496 | 51.90 | 16.06 | 23.08 | 96.50 | 3.929 | 26.162 |
| 450 | 1.493 | 52.00 | 16.03 | 23.16 | 96.68 | 4.412 | 26.472 |
| 500 | 1.491 | 52.08 | 16.01 | 23.22 | 96.81 | 4.896 | 26.756 |

Under 30 K the mesh is too coarse for the few modes that count. By 600 K the strain from warming has passed 1.7% in the mean or 3% in one direction, and a theory of first order gives no value.

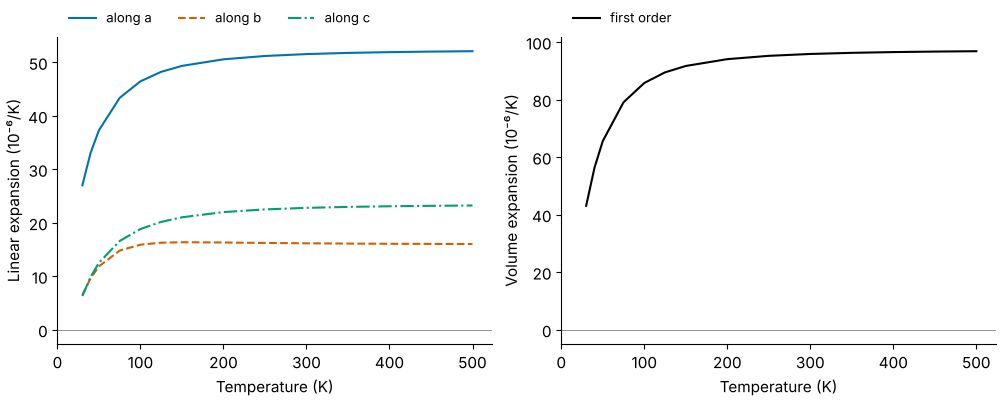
The coefficients of thermal expansion of ordering F3-358, along the conventional cell's axes to first order (left) and of its volume (right). The first-order curves end before the strain from warming passes 1.7% in the mean or 3% in one direction.

#### The quasi-harmonic approximation over volume

At each of these volumes the cell's shape and the atoms were relaxed in the static potential, and the phonons were calculated again. Energies are in meV per atom, the static one being measured from the static minimum.

| Change (%) | Volume (Å³/atom) | Static energy | Static pressure (GPa) | Lowest mode (THz) | Mean (THz) | Phonons' free energy at 0 K | 300 K | 600 K | 900 K | In the fit |
| --- | --- | --- | --- | --- | --- | --- | --- | --- | --- | --- |
| −3.5 | 30.910 | 2.54 | 0.748 | 0.45i | 3.329 | 20.65 | −64.82 | −238.96 | −453.20 | no |
| −2.0 | 31.391 | 0.81 | 0.412 | 1.11i | 3.277 | 20.34 | −66.47 | −242.18 | −457.97 | no |
| −1.0 | 31.711 | 0.20 | 0.202 | 1.09i | 3.245 | 20.14 | −67.55 | −244.34 | −461.22 | no |
| 0.0 | 32.031 | 0.00 | 0.000 | 0.92i | 3.210 | 19.92 | −68.95 | −247.18 | −465.54 | no |
| 1.0 | 32.352 | 0.19 | −0.192 | 0.66i | 3.176 | 19.70 | −70.19 | −249.67 | −469.30 | no |
| 2.0 | 32.672 | 0.76 | −0.374 | 0.28i | 3.139 | 19.47 | −71.64 | −252.59 | −473.70 | no |
| 3.5 | 33.152 | 2.26 | −0.625 | 0.10 | 3.086 | 19.14 | −73.75 | −256.79 | −480.03 | no |
| 5.0 | 33.633 | 4.48 | −0.848 | 0.21i | 3.034 | 18.82 | −75.86 | −260.94 | −486.19 | no |
| 7.0 | 34.274 | 8.35 | −1.060 | 0.10i | 2.993 | 18.57 | −77.75 | −264.67 | −491.75 | no |
| 9.5 | 35.074 | 13.99 | −1.274 | 0.05i | 2.956 | 18.34 | −79.34 | −267.87 | −496.60 | no |

Modes that are imaginary or under 0.1 THz are left out of the sums, and take their entropy with them. So the fit uses the longest run of volumes round the static one in which a real lowest mode keeps a third of its frequency, the share that is left out changes by under 0.05%, the cell relaxed, and the results lie on smooth curves.

Fewer than five volumes remain, or the least free energy lies outside them even at 0 K, so this route gives no value.

#### Error bars

The first-order calculation was repeated with a supercell of 120 atoms, a mesh of 6×6×4 and strains of ±1.0%. Its lowest mode is 0.87i THz. At 300 K the two runs give the following.

| Run | α along a (10⁻⁶/K) | along b | along c | α volume | γ = αBV/Cv | Static B (GPa) | Cp (J/(K mol of atoms)) | Entropy (J/(K mol of atoms)) |
| --- | --- | --- | --- | --- | --- | --- | --- | --- |
| Main | 51.54 | 16.15 | 22.78 | 95.85 | 1.51 | 19.67 | 25.39 | 47.89 |
| Repeated | 56.30 | 14.32 | 24.68 | 97.10 | 1.52 | 19.62 | 25.46 | 47.94 |

| Value | Source | Arithmetic | Change |
| --- | --- | --- | --- |
| Volume expansion, first order (10⁻⁶/K) | supercell, mesh and strain | 97.10 − 95.85 | 1.25 |
| Grüneisen parameter, αBV/Cv | supercell, mesh and strain | 1.52 − 1.51 | 0.01 |
| Cp (J/(K mol of atoms)) | supercell, mesh and strain | 25.46 − 25.39 | 0.07 |
| Cp (J/(K mol of atoms)) | the expansion's bar | 2 × 1.25/95.85 × 1.25, which is Cp − Cv | 0.03 |
| Vibrational entropy (J/(K mol of atoms)) | supercell, mesh and strain | 47.94 − 47.89 | 0.05 |
| Static bulk modulus (GPa) | supercell, mesh and strain | 19.62 − 19.67 | −0.05 |

A value's bar is the root of the sum of the squares of its changes, and at least one in the last place that is printed.

### The polymorph's values

| At 300 K | Value | Error bar | The bar covers |
| --- | --- | --- | --- |
| Volume expansion, first order (10⁻⁶/K) | 95.8 | ±1.2 | supercell, mesh and strain |
| Grüneisen parameter, αBV/Cv | 1.51 | ±0.01 | supercell, mesh and strain |
| Cp (J/(K mol of atoms)) | 25.39 | ±0.08 | supercell, mesh and strain; the expansion's bar |
| Vibrational entropy (J/(K mol of atoms)) | 47.89 | ±0.05 | supercell, mesh and strain |
| Static bulk modulus (GPa) | 19.7 | ±0.1 | supercell, mesh and strain |
| Cp (J/(g K)) | 0.328 | ±0.001 | supercell, mesh and strain; the expansion's bar |
| Debye temperature of the hot limit, from the mean square frequency (K) | 243 | not calculated | nothing |

The linear expansion of ordering F3-358 at 300 K, to first order and in 10⁻⁶/K, is:

| Run | Along a | Along b | Along c | Least principal value | Middle | Greatest |
| --- | --- | --- | --- | --- | --- | --- |
| Main | 51.5 | 16.1 | 22.8 | 13.5 | 29.7 | 52.6 |
| Repeated with other settings | 56.3 | 14.3 | 24.7 | 14.2 | 25.8 | 57.1 |

As a test, six supercells were drawn from the harmonic phonons' own distribution of displacements, with zero-point motion. This is the rms force that the harmonic constants miss in them, as a share of the whole, at the first of 100, 300 and 600 K where it passes 40%. A large share need not shift an element's mean frequency much.

| T (K) | All atoms of ordering F3-358 | Cl | Ca | Sr | Cs | Eu | Hg | Pb |
| --- | --- | --- | --- | --- | --- | --- | --- | --- |
| 100 | 29% | 28% | 19% | 19% | 44% | 22% | 33% | 27% |
| 300 | 58% | 58% | 31% | 32% | 70% | 31% | 63% | 50% |

Ordering F3-32's thermal expansion couldn't be calculated. In the learned potential 0.44% of its harmonic modes are imaginary beyond 0.3i THz, down to 0.80i THz, in a supercell of 1440 atoms. Most of those modes are interpolated between the supercell's own wave vectors. At q = (0, 1/2, 0) in the conventional cell's reciprocal axes, interpolation gives 0.81i THz, and a supercell that holds that wave vector gives 0.81i THz. So the structure may distort when cold. Values that start from harmonic phonons are given only where that share is at most 0.3%. Thermal motion may still hold the structure, which only dynamics can show. No bar covers anharmonicity beyond the quasi-harmonic level or the functional's error. For ordering F3-358 the route over volume gave too little to compare with, so the expansion's bar lacks the two theories' difference, which may be its largest part. For these phonons DFT's structure of ordering F3-358 was relaxed afresh in the learned potential, which changed it by −0.2% in volume and up to 0.40 Å in an atom's place. The phonons are those of the result, which can differ from the search's structure too. With the force constants interpolated between the supercell's own wave vectors, ordering F3-358 has imaginary modes down to 1.02i THz, which are left out of any sum that meets them. At q = (1/2, 1/2, 0) in the conventional cell's reciprocal axes, interpolation gives 1.02i THz, and a supercell that holds that wave vector gives 1.02i THz. So the structure may distort when cold, and values that hang on the lowest modes are unsure. The potential has no spins, so magnetic order, its heat capacity and its coupling to the lattice are left out. In ordering F3-358 58% of the rms force at 300 K isn't harmonic, so its values at that temperature and above are rough. For Cs in ordering F3-358 44% of the rms force isn't harmonic at 100 K, so that element's motion is rough from there. No separate long-range electric term is added to the phonons, so the splitting of longitudinal from transverse optical modes is missing at Γ and rough near it. Values above room temperature assume that the phase survives. The electrons' heat capacity is left out.

## Thermal conductivity of the lattice of polymorph F3

The phonons here are calculated in the learned interatomic potential that was used for the structure search.

Phonons carry heat in two ways. Each mode travels as a particle until it is scattered, which gives κ = Σ c·v·v·τ/V from its heat capacity c, group velocity v and lifetime τ. Where branches lie closer together than their widths, heat also passes between them like a wave. That second part, the coherence, comes from the terms of the Green–Kubo formula that join two different branches at one wave vector, each weighted by a Lorentzian of their difference in frequency with the sum of their widths. It is negligible in simple crystals, but its share grows with temperature, and it can dominate in large or soft cells. Both need the modes' widths, and so the cubic part of the energy.

Polymorph F3 is an ensemble of orderings, and the values are those of ordering F3-358 (P1, 60 atoms) alone. It stands for 18% of the weight at 300 K, which is its own and that of any other orderings that weren't calculated and are assigned to it. It is periodic, so disorder among the sites isn't included.

### Ordering F3-358

The structure (60 atoms in the primitive cell) is at rest in the potential, and its harmonic constants come from a supercell of 300 atoms.

#### How anharmonic it is

Six supercells were drawn at each temperature from the harmonic phonons' own distribution of displacements, with zero-point motion and without modes under 0.3 THz. The measure is the rms of the force that the harmonic constants miss, over the rms of the whole force. Perturbation theory is taken here to be rough where that passes 0.4.

| T (K) | All atoms | Cl | Ca | Sr | Cs | Eu | Hg | Pb |
| --- | --- | --- | --- | --- | --- | --- | --- | --- |
| 100 | 0.293 | 0.284 | 0.195 | 0.190 | 0.437 | 0.218 | 0.330 | 0.274 |
| 300 | 0.577 | 0.576 | 0.311 | 0.323 | 0.701 | 0.308 | 0.630 | 0.501 |
| 600 | 0.759 | 0.759 | 0.430 | 0.458 | 0.828 | 0.454 | 0.820 | 0.587 |

#### Third-order force constants

Each atom of the primitive cell was moved by ±0.03 Å along each axis, together with each atom within 6.99 Å of it, in a supercell of 120 atoms. That took 100,656 supercells. From the force F on a third atom, Φ = −[F(+,+) − F(+,−) − F(−,+) + F(−,−)]/(4h²), where h is the step. The constants were kept for the 68,634 ordered sets of three atoms, the first in the primitive cell, that all lie within that range of one another. They should not depend on the order of the three, and averaging over the orders changed them by 2.08%. They should also sum to zero over any one atom, since moving the whole crystal costs nothing. The cut-off breaks that rule slightly, and restoring it changed them by 1.23%.

#### Widths

A mode decays into two others, or merges with one, at a rate given by the golden rule, and its width is that rate over 2π. The sum runs over a mesh of 75 wave vectors, of which 38 are distinct, with tetrahedra for the conservation of energy. Natural isotopes add a width that doesn't depend on temperature. Widths here are full widths in THz, and a lifetime is τ = 1/(2π × width). These are the optical modes at Γ. The rule fails for a mode that is wider than its frequency, and overstates the isotopes' width in a flat branch. No separate long-range electric term is added to the phonons, so the splitting of longitudinal from transverse optical modes is missing at Γ and rough near it.

| Mode | THz | Width at 100 K | 300 K | 600 K | From isotopes | Lifetime at 300 K (ps) |
| --- | --- | --- | --- | --- | --- | --- |
| 4 | 0.54 | 0.4127 | overdamped | overdamped | 0.0000 | overdamped |
| 5 | 0.57 | 0.2559 | overdamped | overdamped | 0.0000 | overdamped |
| 6 | 0.66 | 0.0534 | 0.1663 | 0.3338 | 0.0000 | 0.957 |
| 7 | 0.68 | 0.1753 | 0.5355 | overdamped | 0.0000 | 0.297 |
| 8 | 0.71 | 0.0821 | 0.2545 | 0.5105 | 0.0000 | 0.625 |
| 9 | 0.77 | 0.0895 | 0.2756 | 0.5526 | 0.0000 | 0.577 |
| 10 | 0.79 | 0.0717 | 0.2228 | 0.4470 | 0.0000 | 0.714 |
| 11 | 0.81 | 0.1249 | 0.3885 | 0.7797 | 0.0000 | 0.410 |
| 12 | 0.83 | 0.0886 | 0.2755 | 0.5529 | 0.0000 | 0.578 |
| 13 | 0.89 | 0.1152 | 0.3537 | 0.7090 | 0.0000 | 0.450 |
| 14 | 0.92 | 0.1060 | 0.3277 | 0.6574 | 0.0000 | 0.486 |
| 15 | 0.95 | 0.0921 | 0.2853 | 0.5724 | 0.0000 | 0.558 |
| 16 | 0.97 | 0.0808 | 0.2501 | 0.5017 | 0.0000 | 0.636 |
| 17 | 0.98 | 0.1060 | 0.3293 | 0.6608 | 0.0001 | 0.483 |
| 18 | 1.00 | 0.0986 | 0.3056 | 0.6132 | 0.0001 | 0.521 |
| 19 | 1.01 | 0.0978 | 0.3052 | 0.6127 | 0.0001 | 0.521 |
| 20 | 1.03 | 0.1791 | 0.5459 | overdamped | 0.0000 | 0.292 |
| 21 | 1.04 | 0.0723 | 0.2249 | 0.4516 | 0.0001 | 0.707 |
| 22 | 1.05 | 0.0701 | 0.2177 | 0.4369 | 0.0000 | 0.731 |
| 23 | 1.07 | 0.0631 | 0.1974 | 0.3965 | 0.0001 | 0.806 |
| 24 | 1.09 | 0.1138 | 0.3500 | 0.7019 | 0.0001 | 0.455 |
| 25 | 1.10 | 0.0775 | 0.2386 | 0.4784 | 0.0001 | 0.667 |
| 26 | 1.11 | 0.0713 | 0.2221 | 0.4460 | 0.0001 | 0.716 |
| 27 | 1.14 | 0.0875 | 0.2707 | 0.5432 | 0.0001 | 0.588 |
| 28 | 1.14 | 0.1044 | 0.3236 | 0.6493 | 0.0001 | 0.492 |
| 29 | 1.15 | 0.0731 | 0.2260 | 0.4533 | 0.0001 | 0.704 |
| 30 | 1.19 | 0.1018 | 0.3144 | 0.6305 | 0.0001 | 0.506 |
| 31 | 1.20 | 0.0798 | 0.2480 | 0.4977 | 0.0000 | 0.642 |
| 32 | 1.23 | 0.1039 | 0.3212 | 0.6445 | 0.0001 | 0.495 |
| 33 | 1.24 | 0.0644 | 0.2008 | 0.4031 | 0.0001 | 0.792 |
| 34 | 1.26 | 0.0527 | 0.1644 | 0.3302 | 0.0001 | 0.968 |
| 35 | 1.28 | 0.1277 | 0.3926 | 0.7873 | 0.0001 | 0.405 |
| 36 | 1.31 | 0.0850 | 0.2634 | 0.5286 | 0.0001 | 0.604 |
| 37 | 1.32 | 0.1075 | 0.3297 | 0.6608 | 0.0001 | 0.483 |
| 38 | 1.32 | 0.1011 | 0.3122 | 0.6263 | 0.0001 | 0.510 |
| 39 | 1.34 | 0.0718 | 0.2221 | 0.4457 | 0.0001 | 0.716 |
| 40 | 1.35 | 0.0925 | 0.2844 | 0.5703 | 0.0000 | 0.560 |
| 41 | 1.38 | 0.1636 | 0.5013 | 1.0048 | 0.0001 | 0.317 |
| 42 | 1.39 | 0.1168 | 0.3576 | 0.7166 | 0.0001 | 0.445 |
| 43 | 1.41 | 0.0820 | 0.2544 | 0.5106 | 0.0001 | 0.625 |
| 44 | 1.44 | 0.1532 | 0.4694 | 0.9408 | 0.0002 | 0.339 |
| 45 | 1.44 | 0.0685 | 0.2129 | 0.4274 | 0.0001 | 0.747 |
| 46 | 1.45 | 0.0857 | 0.2640 | 0.5295 | 0.0001 | 0.602 |
| 47 | 1.47 | 0.1175 | 0.3595 | 0.7204 | 0.0001 | 0.443 |
| 48 | 1.48 | 0.0910 | 0.2799 | 0.5613 | 0.0001 | 0.568 |
| 49 | 1.50 | 0.1215 | 0.3726 | 0.7469 | 0.0002 | 0.427 |
| 50 | 1.52 | 0.1074 | 0.3307 | 0.6631 | 0.0002 | 0.481 |
| 51 | 1.54 | 0.1459 | 0.4473 | 0.8966 | 0.0002 | 0.356 |
| 52 | 1.56 | 0.1041 | 0.3212 | 0.6443 | 0.0002 | 0.495 |
| 53 | 1.58 | 0.1191 | 0.3667 | 0.7353 | 0.0004 | 0.434 |
| 54 | 1.61 | 0.1431 | 0.4359 | 0.8732 | 0.0002 | 0.365 |
| 55 | 1.63 | 0.1322 | 0.4061 | 0.8142 | 0.0005 | 0.391 |
| 56 | 1.67 | 0.1338 | 0.4121 | 0.8264 | 0.0004 | 0.386 |
| 57 | 1.70 | 0.1800 | 0.5496 | 1.1011 | 0.0005 | 0.289 |
| 58 | 1.72 | 0.1688 | 0.5182 | 1.0388 | 0.0007 | 0.307 |
| 59 | 1.74 | 0.1834 | 0.5577 | 1.1171 | 0.0018 | 0.284 |
| 60 | 1.77 | 0.1666 | 0.5066 | 1.0149 | 0.0011 | 0.313 |
| 61 | 1.81 | 0.2314 | 0.7037 | 1.4095 | 0.0022 | 0.225 |
| 62 | 1.82 | 0.3290 | 0.9946 | overdamped | 0.0011 | 0.160 |
| 63 | 1.85 | 0.1180 | 0.3614 | 0.7245 | 0.0006 | 0.440 |
| 64 | 1.91 | 0.1508 | 0.4579 | 0.9170 | 0.0014 | 0.347 |
| 65 | 1.94 | 0.2016 | 0.6118 | 1.2252 | 0.0014 | 0.260 |
| 66 | 1.98 | 0.1741 | 0.5289 | 1.0592 | 0.0011 | 0.300 |
| 67 | 1.99 | 0.2487 | 0.7533 | 1.5082 | 0.0050 | 0.210 |
| 68 | 2.02 | 0.2199 | 0.6677 | 1.3372 | 0.0009 | 0.238 |
| 69 | 2.05 | 0.1982 | 0.6004 | 1.2021 | 0.0014 | 0.264 |
| 70 | 2.08 | 0.1852 | 0.5614 | 1.1241 | 0.0010 | 0.283 |
| 71 | 2.09 | 0.2537 | 0.7634 | 1.5275 | 0.0029 | 0.208 |
| 72 | 2.14 | 0.1602 | 0.4874 | 0.9763 | 0.0014 | 0.326 |
| 73 | 2.15 | 0.1525 | 0.4646 | 0.9309 | 0.0023 | 0.341 |
| 74 | 2.18 | 0.1695 | 0.5141 | 1.0296 | 0.0017 | 0.309 |
| 75 | 2.21 | 0.1658 | 0.5043 | 1.0102 | 0.0020 | 0.314 |
| 76 | 2.22 | 0.1797 | 0.5429 | 1.0869 | 0.0021 | 0.292 |
| 77 | 2.25 | 0.1836 | 0.5571 | 1.1157 | 0.0034 | 0.284 |
| 78 | 2.27 | 0.2198 | 0.6640 | 1.3291 | 0.0027 | 0.239 |
| 79 | 2.30 | 0.2189 | 0.6620 | 1.3253 | 0.0029 | 0.239 |
| 80 | 2.31 | 0.1565 | 0.4756 | 0.9527 | 0.0019 | 0.333 |
| 81 | 2.35 | 0.1624 | 0.4917 | 0.9846 | 0.0027 | 0.322 |
| 82 | 2.37 | 0.1788 | 0.5433 | 1.0884 | 0.0025 | 0.292 |
| 83 | 2.41 | 0.2000 | 0.6047 | 1.2107 | 0.0030 | 0.262 |
| 84 | 2.42 | 0.1986 | 0.5987 | 1.1983 | 0.0036 | 0.264 |
| 85 | 2.45 | 0.1600 | 0.4866 | 0.9749 | 0.0026 | 0.325 |
| 86 | 2.47 | 0.1908 | 0.5763 | 1.1536 | 0.0025 | 0.275 |
| 87 | 2.48 | 0.1819 | 0.5499 | 1.1010 | 0.0032 | 0.288 |
| 88 | 2.50 | 0.1939 | 0.5852 | 1.1715 | 0.0030 | 0.271 |
| 89 | 2.53 | 0.1382 | 0.4212 | 0.8441 | 0.0048 | 0.374 |
| 90 | 2.54 | 0.2087 | 0.6304 | 1.2619 | 0.0020 | 0.252 |
| 91 | 2.55 | 0.1789 | 0.5412 | 1.0836 | 0.0026 | 0.293 |
| 92 | 2.59 | 0.1678 | 0.5076 | 1.0164 | 0.0032 | 0.312 |
| 93 | 2.62 | 0.1552 | 0.4691 | 0.9393 | 0.0027 | 0.337 |
| 94 | 2.65 | 0.1986 | 0.5967 | 1.1941 | 0.0029 | 0.265 |
| 95 | 2.66 | 0.1646 | 0.4966 | 0.9940 | 0.0047 | 0.317 |
| 96 | 2.67 | 0.1795 | 0.5384 | 1.0771 | 0.0044 | 0.293 |
| 97 | 2.68 | 0.1424 | 0.4327 | 0.8672 | 0.0021 | 0.366 |
| 98 | 2.72 | 0.1798 | 0.5387 | 1.0779 | 0.0051 | 0.293 |
| 99 | 2.73 | 0.1758 | 0.5274 | 1.0552 | 0.0040 | 0.300 |
| 100 | 2.74 | 0.1603 | 0.4805 | 0.9613 | 0.0028 | 0.329 |
| 101 | 2.76 | 0.1858 | 0.5563 | 1.1129 | 0.0027 | 0.285 |
| 102 | 2.79 | 0.1456 | 0.4393 | 0.8797 | 0.0044 | 0.359 |
| 103 | 2.80 | 0.1817 | 0.5437 | 1.0876 | 0.0031 | 0.291 |
| 104 | 2.83 | 0.1516 | 0.4536 | 0.9073 | 0.0027 | 0.349 |
| 105 | 2.85 | 0.1717 | 0.5158 | 1.0323 | 0.0043 | 0.306 |
| 106 | 2.87 | 0.1759 | 0.5254 | 1.0507 | 0.0033 | 0.301 |
| 107 | 2.89 | 0.1646 | 0.4916 | 0.9832 | 0.0040 | 0.321 |
| 108 | 2.92 | 0.1658 | 0.5017 | 1.0053 | 0.0026 | 0.316 |
| 109 | 2.94 | 0.1783 | 0.5363 | 1.0736 | 0.0047 | 0.294 |
| 110 | 2.96 | 0.1548 | 0.4636 | 0.9276 | 0.0054 | 0.339 |
| 111 | 3.00 | 0.1606 | 0.4783 | 0.9564 | 0.0071 | 0.328 |
| 112 | 3.08 | 0.1775 | 0.5244 | 1.0475 | 0.0033 | 0.302 |
| 113 | 3.09 | 0.1779 | 0.5305 | 1.0609 | 0.0054 | 0.297 |
| 114 | 3.11 | 0.1616 | 0.4810 | 0.9617 | 0.0042 | 0.328 |
| 115 | 3.17 | 0.1684 | 0.5008 | 1.0012 | 0.0037 | 0.315 |
| 116 | 3.20 | 0.2010 | 0.5955 | 1.1901 | 0.0041 | 0.265 |
| 117 | 3.22 | 0.1683 | 0.4963 | 0.9912 | 0.0065 | 0.317 |
| 118 | 3.26 | 0.1687 | 0.4979 | 0.9945 | 0.0065 | 0.316 |
| 119 | 3.26 | 0.1458 | 0.4308 | 0.8606 | 0.0076 | 0.363 |
| 120 | 3.29 | 0.1755 | 0.5177 | 1.0341 | 0.0067 | 0.303 |
| 121 | 3.33 | 0.1659 | 0.4882 | 0.9750 | 0.0031 | 0.324 |
| 122 | 3.34 | 0.1537 | 0.4555 | 0.9102 | 0.0050 | 0.346 |
| 123 | 3.37 | 0.1487 | 0.4369 | 0.8722 | 0.0045 | 0.361 |
| 124 | 3.41 | 0.1709 | 0.5023 | 1.0030 | 0.0062 | 0.313 |
| 125 | 3.47 | 0.1775 | 0.5229 | 1.0445 | 0.0093 | 0.299 |
| 126 | 3.51 | 0.1660 | 0.4895 | 0.9777 | 0.0098 | 0.319 |
| 127 | 3.61 | 0.1675 | 0.4867 | 0.9705 | 0.0057 | 0.323 |
| 128 | 3.65 | 0.1649 | 0.4787 | 0.9545 | 0.0055 | 0.329 |
| 129 | 3.71 | 0.1300 | 0.3822 | 0.7631 | 0.0089 | 0.407 |
| 130 | 3.76 | 0.1470 | 0.4298 | 0.8576 | 0.0032 | 0.368 |
| 131 | 3.83 | 0.1500 | 0.4419 | 0.8825 | 0.0051 | 0.356 |
| 132 | 3.91 | 0.1327 | 0.4002 | 0.8016 | 0.0034 | 0.394 |
| 133 | 3.96 | 0.1244 | 0.3690 | 0.7377 | 0.0044 | 0.426 |
| 134 | 4.03 | 0.1618 | 0.4764 | 0.9517 | 0.0027 | 0.332 |
| 135 | 4.05 | 0.1301 | 0.3827 | 0.7644 | 0.0135 | 0.402 |
| 136 | 4.44 | 0.1998 | 0.5866 | 1.1716 | 0.0041 | 0.269 |
| 137 | 4.50 | 0.1658 | 0.4919 | 0.9834 | 0.0013 | 0.323 |
| 138 | 4.59 | 0.3369 | 1.0204 | 2.0443 | 0.0019 | 0.156 |
| 139 | 4.61 | 0.2467 | 0.7359 | 1.4720 | 0.0026 | 0.216 |
| 140 | 4.71 | 0.3148 | 0.9466 | 1.8956 | 0.0028 | 0.168 |
| 141 | 4.76 | 0.3334 | 1.0157 | 2.0371 | 0.0048 | 0.156 |
| 142 | 4.84 | 0.1721 | 0.5129 | 1.0261 | 0.0064 | 0.306 |
| 143 | 4.88 | 0.1208 | 0.3618 | 0.7244 | 0.0093 | 0.429 |
| 144 | 4.91 | 0.1368 | 0.4110 | 0.8231 | 0.0088 | 0.379 |
| 145 | 4.99 | 0.1470 | 0.4396 | 0.8800 | 0.0128 | 0.352 |
| 146 | 5.11 | 0.1544 | 0.4737 | 0.9511 | 0.0054 | 0.332 |
| 147 | 5.17 | 0.2691 | 0.8075 | 1.6173 | 0.0033 | 0.196 |
| 148 | 5.21 | 0.2460 | 0.7550 | 1.5155 | 0.0130 | 0.207 |
| 149 | 5.64 | 0.1058 | 0.3120 | 0.6237 | 0.0255 | 0.472 |
| 150 | 5.67 | 0.1000 | 0.2846 | 0.5666 | 0.0352 | 0.498 |
| 151 | 5.93 | 0.1322 | 0.4048 | 0.8124 | 0.0233 | 0.372 |
| 152 | 6.19 | 0.1428 | 0.4190 | 0.8369 | 0.0012 | 0.379 |
| 153 | 6.34 | 0.1227 | 0.3680 | 0.7369 | 0.0098 | 0.421 |
| 154 | 6.40 | 0.1001 | 0.2989 | 0.5983 | 0.0443 | 0.464 |
| 155 | 6.62 | 0.2475 | 0.7042 | 1.4019 | 0.0999 | 0.198 |
| 156 | 6.74 | 0.0802 | 0.2304 | 0.4593 | 0.0607 | 0.547 |
| 157 | 6.79 | 0.1353 | 0.3981 | 0.7956 | 0.0234 | 0.378 |
| 158 | 6.84 | 0.1381 | 0.4068 | 0.8132 | 0.0576 | 0.343 |
| 159 | 6.89 | 0.0551 | 0.1610 | 0.3213 | 0.0521 | 0.747 |
| 160 | 6.91 | 0.0978 | 0.2877 | 0.5746 | 0.0272 | 0.505 |
| 161 | 7.00 | 0.1228 | 0.3553 | 0.7087 | 0.0050 | 0.442 |
| 162 | 7.05 | 0.1185 | 0.3474 | 0.6940 | 0.0208 | 0.432 |
| 163 | 7.11 | 0.1018 | 0.2953 | 0.5890 | 0.0103 | 0.521 |
| 164 | 7.18 | 0.0459 | 0.1290 | 0.2563 | 0.0401 | 0.941 |
| 165 | 7.27 | 0.0735 | 0.2032 | 0.4032 | 0.0265 | 0.693 |
| 166 | 7.42 | 0.1238 | 0.3365 | 0.6661 | 0.0167 | 0.451 |
| 167 | 7.44 | 0.0932 | 0.2685 | 0.5351 | 0.0244 | 0.543 |
| 168 | 7.54 | 0.1148 | 0.3191 | 0.6334 | 0.0325 | 0.453 |
| 169 | 7.59 | 0.1365 | 0.3638 | 0.7186 | 0.0218 | 0.413 |
| 170 | 7.68 | 0.2364 | 0.6610 | 1.3123 | 0.0172 | 0.235 |
| 171 | 7.72 | 1.5290 | 4.4338 | overdamped | 0.0588 | 0.0354 |
| 172 | 7.87 | 0.5169 | 1.4594 | 2.8999 | 0.0034 | 0.109 |
| 173 | 8.06 | 0.2425 | 0.6397 | 1.2617 | 0.0129 | 0.244 |
| 174 | 8.12 | 0.6463 | 1.8820 | 3.7533 | 0.0466 | 0.0825 |
| 175 | 8.21 | 0.1390 | 0.3761 | 0.7439 | 0.0195 | 0.402 |
| 176 | 8.32 | 0.1649 | 0.4435 | 0.8763 | 0.0182 | 0.345 |
| 177 | 8.55 | 0.2063 | 0.5510 | 1.0880 | 0.0050 | 0.286 |
| 178 | 8.71 | 0.2053 | 0.5629 | 1.1149 | 0.0424 | 0.263 |
| 179 | 9.00 | 0.2139 | 0.5987 | 1.1882 | 0.0000 | 0.266 |
| 180 | 9.34 | 0.1351 | 0.3612 | 0.7131 | 0.2434 | 0.263 |

Over the whole mesh at 300 K, with the branches numbered by frequency and the means weighted by heat capacity:

| Branch | Mean THz | Heat capacity (kJ/(m³ K)) | Mean speed (km/s) | Mean width (THz) | Particle conductivity (mW/(m K)) |
| --- | --- | --- | --- | --- | --- |
| 1 | 0.36 | 5.9 | 1.121 | overdamped | 3.0 |
| 2 | 0.47 | 7.1 | 0.843 | 0.4233 | 4.1 |
| 3 | 0.55 | 7.1 | 0.435 | 0.5248 | 0.3 |
| 4 | 0.60 | 7.2 | 0.368 | 0.4818 | 0.2 |
| 5 | 0.65 | 7.2 | 0.358 | 0.3814 | 0.3 |
| 6 | 0.68 | 7.2 | 0.294 | 0.3139 | 0.1 |
| 7 | 0.72 | 7.2 | 0.271 | 0.3197 | 0.1 |
| 8 | 0.75 | 7.2 | 0.297 | 0.3021 | 0.2 |
| 9 | 0.78 | 7.2 | 0.246 | 0.2943 | 0.1 |
| 10 | 0.81 | 7.2 | 0.228 | 0.3040 | 0.1 |
| 11 | 0.83 | 7.2 | 0.211 | 0.3209 | 0.1 |
| 12 | 0.86 | 7.2 | 0.192 | 0.3137 | 0.1 |
| 13 | 0.88 | 7.2 | 0.199 | 0.3324 | 0.1 |
| 14 | 0.91 | 7.2 | 0.205 | 0.3252 | 0.1 |
| 15 | 0.93 | 7.2 | 0.215 | 0.3329 | 0.1 |
| 16 | 0.95 | 7.2 | 0.172 | 0.3188 | 0.0 |
| 17 | 0.97 | 7.2 | 0.165 | 0.3529 | 0.0 |
| 18 | 0.99 | 7.2 | 0.151 | 0.3102 | 0.0 |
| 19 | 1.00 | 7.2 | 0.173 | 0.3307 | 0.0 |
| 20 | 1.02 | 7.2 | 0.152 | 0.3430 | 0.0 |
| 21 | 1.04 | 7.2 | 0.161 | 0.3038 | 0.0 |
| 22 | 1.06 | 7.2 | 0.164 | 0.3031 | 0.1 |
| 23 | 1.08 | 7.2 | 0.161 | 0.3042 | 0.0 |
| 24 | 1.09 | 7.2 | 0.138 | 0.3208 | 0.0 |
| 25 | 1.11 | 7.2 | 0.155 | 0.3093 | 0.0 |
| 26 | 1.12 | 7.2 | 0.169 | 0.3154 | 0.0 |
| 27 | 1.14 | 7.2 | 0.181 | 0.3366 | 0.0 |
| 28 | 1.16 | 7.2 | 0.160 | 0.3031 | 0.1 |
| 29 | 1.18 | 7.2 | 0.158 | 0.2921 | 0.0 |
| 30 | 1.19 | 7.2 | 0.171 | 0.3014 | 0.0 |
| 31 | 1.21 | 7.2 | 0.182 | 0.2984 | 0.1 |
| 32 | 1.23 | 7.2 | 0.166 | 0.2946 | 0.0 |
| 33 | 1.25 | 7.2 | 0.203 | 0.3078 | 0.1 |
| 34 | 1.26 | 7.2 | 0.174 | 0.3008 | 0.0 |
| 35 | 1.28 | 7.2 | 0.176 | 0.3140 | 0.1 |
| 36 | 1.30 | 7.2 | 0.225 | 0.2999 | 0.1 |
| 37 | 1.32 | 7.2 | 0.220 | 0.3271 | 0.1 |
| 38 | 1.34 | 7.2 | 0.212 | 0.3203 | 0.1 |
| 39 | 1.36 | 7.2 | 0.250 | 0.3416 | 0.1 |
| 40 | 1.39 | 7.2 | 0.296 | 0.3256 | 0.2 |
| 41 | 1.41 | 7.2 | 0.278 | 0.3497 | 0.1 |
| 42 | 1.43 | 7.2 | 0.323 | 0.3904 | 0.2 |
| 43 | 1.45 | 7.2 | 0.306 | 0.4351 | 0.1 |
| 44 | 1.47 | 7.2 | 0.260 | 0.4372 | 0.1 |
| 45 | 1.50 | 7.1 | 0.280 | 0.4104 | 0.1 |
| 46 | 1.52 | 7.1 | 0.284 | 0.4336 | 0.1 |
| 47 | 1.54 | 7.1 | 0.304 | 0.4344 | 0.1 |
| 48 | 1.56 | 7.1 | 0.290 | 0.4487 | 0.1 |
| 49 | 1.59 | 7.1 | 0.307 | 0.4995 | 0.1 |
| 50 | 1.61 | 7.1 | 0.304 | 0.4900 | 0.1 |
| 51 | 1.63 | 7.1 | 0.305 | 0.5014 | 0.1 |
| 52 | 1.65 | 7.1 | 0.299 | 0.4926 | 0.1 |
| 53 | 1.67 | 7.1 | 0.333 | 0.4895 | 0.1 |
| 54 | 1.70 | 7.1 | 0.339 | 0.5097 | 0.1 |
| 55 | 1.72 | 7.1 | 0.295 | 0.5131 | 0.1 |
| 56 | 1.74 | 7.1 | 0.279 | 0.5390 | 0.1 |
| 57 | 1.76 | 7.1 | 0.258 | 0.5484 | 0.1 |
| 58 | 1.79 | 7.1 | 0.325 | 0.5381 | 0.1 |
| 59 | 1.81 | 7.1 | 0.306 | 0.5385 | 0.1 |
| 60 | 1.83 | 7.1 | 0.303 | 0.5599 | 0.1 |
| 61 | 1.85 | 7.1 | 0.237 | 0.5561 | 0.1 |
| 62 | 1.88 | 7.1 | 0.260 | 0.5351 | 0.1 |
| 63 | 1.90 | 7.1 | 0.257 | 0.5247 | 0.1 |
| 64 | 1.92 | 7.1 | 0.252 | 0.5437 | 0.1 |
| 65 | 1.95 | 7.1 | 0.199 | 0.5538 | 0.0 |
| 66 | 1.97 | 7.1 | 0.240 | 0.5699 | 0.0 |
| 67 | 2.00 | 7.1 | 0.215 | 0.6350 | 0.0 |
| 68 | 2.02 | 7.1 | 0.205 | 0.6286 | 0.0 |
| 69 | 2.04 | 7.1 | 0.202 | 0.5906 | 0.0 |
| 70 | 2.07 | 7.1 | 0.191 | 0.5671 | 0.0 |
| 71 | 2.10 | 7.1 | 0.187 | 0.6163 | 0.0 |
| 72 | 2.12 | 7.1 | 0.168 | 0.5836 | 0.0 |
| 73 | 2.15 | 7.1 | 0.174 | 0.5743 | 0.0 |
| 74 | 2.17 | 7.1 | 0.178 | 0.5627 | 0.0 |
| 75 | 2.19 | 7.1 | 0.201 | 0.5484 | 0.0 |
| 76 | 2.22 | 7.1 | 0.160 | 0.5572 | 0.0 |
| 77 | 2.24 | 7.1 | 0.184 | 0.5799 | 0.0 |
| 78 | 2.26 | 7.1 | 0.193 | 0.5812 | 0.0 |
| 79 | 2.29 | 7.1 | 0.169 | 0.5439 | 0.0 |
| 80 | 2.31 | 7.1 | 0.207 | 0.5492 | 0.0 |
| 81 | 2.34 | 7.1 | 0.201 | 0.5516 | 0.0 |
| 82 | 2.36 | 7.1 | 0.196 | 0.5541 | 0.0 |
| 83 | 2.38 | 7.1 | 0.185 | 0.5534 | 0.0 |
| 84 | 2.40 | 7.1 | 0.203 | 0.5350 | 0.0 |
| 85 | 2.43 | 7.1 | 0.169 | 0.5318 | 0.0 |
| 86 | 2.45 | 7.1 | 0.170 | 0.5179 | 0.0 |
| 87 | 2.47 | 7.1 | 0.201 | 0.5190 | 0.0 |
| 88 | 2.50 | 7.1 | 0.167 | 0.4999 | 0.0 |
| 89 | 2.52 | 7.1 | 0.177 | 0.5075 | 0.0 |
| 90 | 2.54 | 7.1 | 0.178 | 0.5152 | 0.0 |
| 91 | 2.56 | 7.1 | 0.196 | 0.4994 | 0.0 |
| 92 | 2.58 | 7.1 | 0.174 | 0.5036 | 0.0 |
| 93 | 2.61 | 7.1 | 0.174 | 0.5066 | 0.0 |
| 94 | 2.63 | 7.1 | 0.188 | 0.5020 | 0.0 |
| 95 | 2.65 | 7.1 | 0.195 | 0.4960 | 0.0 |
| 96 | 2.67 | 7.1 | 0.185 | 0.5017 | 0.0 |
| 97 | 2.69 | 7.1 | 0.174 | 0.5080 | 0.0 |
| 98 | 2.71 | 7.1 | 0.172 | 0.5334 | 0.0 |
| 99 | 2.73 | 7.1 | 0.163 | 0.5226 | 0.0 |
| 100 | 2.76 | 7.1 | 0.171 | 0.5161 | 0.0 |
| 101 | 2.78 | 7.1 | 0.196 | 0.5284 | 0.0 |
| 102 | 2.81 | 7.1 | 0.185 | 0.5201 | 0.0 |
| 103 | 2.83 | 7.1 | 0.158 | 0.5211 | 0.0 |
| 104 | 2.86 | 7.1 | 0.219 | 0.5250 | 0.0 |
| 105 | 2.88 | 7.1 | 0.201 | 0.5244 | 0.0 |
| 106 | 2.90 | 7.1 | 0.203 | 0.5257 | 0.0 |
| 107 | 2.93 | 7.1 | 0.184 | 0.5176 | 0.0 |
| 108 | 2.95 | 7.1 | 0.208 | 0.5142 | 0.0 |
| 109 | 2.98 | 7.0 | 0.207 | 0.5123 | 0.0 |
| 110 | 3.01 | 7.0 | 0.194 | 0.5080 | 0.0 |
| 111 | 3.04 | 7.0 | 0.238 | 0.5212 | 0.1 |
| 112 | 3.07 | 7.0 | 0.186 | 0.5233 | 0.0 |
| 113 | 3.10 | 7.0 | 0.213 | 0.5517 | 0.0 |
| 114 | 3.13 | 7.0 | 0.196 | 0.5308 | 0.0 |
| 115 | 3.17 | 7.0 | 0.185 | 0.5254 | 0.0 |
| 116 | 3.21 | 7.0 | 0.210 | 0.5139 | 0.0 |
| 117 | 3.24 | 7.0 | 0.206 | 0.5070 | 0.0 |
| 118 | 3.27 | 7.0 | 0.205 | 0.4915 | 0.0 |
| 119 | 3.30 | 7.0 | 0.179 | 0.4931 | 0.0 |
| 120 | 3.33 | 7.0 | 0.228 | 0.4937 | 0.0 |
| 121 | 3.36 | 7.0 | 0.165 | 0.4941 | 0.0 |
| 122 | 3.39 | 7.0 | 0.199 | 0.4962 | 0.0 |
| 123 | 3.42 | 7.0 | 0.182 | 0.4929 | 0.0 |
| 124 | 3.45 | 7.0 | 0.195 | 0.4910 | 0.0 |
| 125 | 3.49 | 7.0 | 0.211 | 0.5181 | 0.0 |
| 126 | 3.52 | 7.0 | 0.193 | 0.5089 | 0.0 |
| 127 | 3.57 | 7.0 | 0.283 | 0.5093 | 0.1 |
| 128 | 3.62 | 7.0 | 0.243 | 0.4877 | 0.1 |
| 129 | 3.68 | 7.0 | 0.203 | 0.4779 | 0.0 |
| 130 | 3.72 | 7.0 | 0.231 | 0.4625 | 0.0 |
| 131 | 3.78 | 7.0 | 0.357 | 0.4540 | 0.1 |
| 132 | 3.85 | 7.0 | 0.265 | 0.5240 | 0.1 |
| 133 | 3.92 | 7.0 | 0.348 | 0.5208 | 0.1 |
| 134 | 3.99 | 6.9 | 0.282 | 0.4902 | 0.1 |
| 135 | 4.04 | 6.9 | 0.272 | 0.5118 | 0.1 |
| 136 | 4.18 | 6.9 | 0.928 | 0.7815 | 0.5 |
| 137 | 4.29 | 6.9 | 0.738 | 0.6948 | 0.3 |
| 138 | 4.42 | 6.9 | 0.588 | 0.6143 | 0.4 |
| 139 | 4.49 | 6.9 | 0.637 | 0.4404 | 0.5 |
| 140 | 4.62 | 6.9 | 0.392 | 0.4908 | 0.2 |
| 141 | 4.71 | 6.9 | 0.472 | 0.4439 | 0.3 |
| 142 | 4.80 | 6.8 | 0.231 | 0.5395 | 0.0 |
| 143 | 4.86 | 6.8 | 0.239 | 0.4661 | 0.1 |
| 144 | 4.92 | 6.8 | 0.319 | 0.4804 | 0.1 |
| 145 | 4.99 | 6.8 | 0.244 | 0.4803 | 0.1 |
| 146 | 5.17 | 6.8 | 0.304 | 0.6523 | 0.1 |
| 147 | 5.35 | 6.8 | 1.060 | 0.6147 | 0.8 |
| 148 | 5.51 | 6.7 | 0.541 | 0.4648 | 0.4 |
| 149 | 5.65 | 6.7 | 0.568 | 0.4511 | 0.3 |
| 150 | 5.73 | 6.7 | 0.825 | 0.4983 | 0.7 |
| 151 | 5.89 | 6.7 | 0.827 | 0.5521 | 0.9 |
| 152 | 6.03 | 6.7 | 0.763 | 0.5161 | 0.8 |
| 153 | 6.21 | 6.6 | 0.843 | 0.4246 | 0.8 |
| 154 | 6.40 | 6.6 | 0.235 | 0.4666 | 0.0 |
| 155 | 6.54 | 6.6 | 0.501 | 0.5121 | 0.2 |
| 156 | 6.61 | 6.5 | 0.542 | 0.4914 | 0.3 |
| 157 | 6.71 | 6.5 | 0.338 | 0.4534 | 0.1 |
| 158 | 6.77 | 6.5 | 0.389 | 0.4657 | 0.1 |
| 159 | 6.83 | 6.5 | 0.526 | 0.4648 | 0.3 |
| 160 | 6.88 | 6.5 | 0.254 | 0.3526 | 0.1 |
| 161 | 6.96 | 6.5 | 0.198 | 0.3417 | 0.1 |
| 162 | 7.06 | 6.5 | 0.458 | 0.3476 | 0.3 |
| 163 | 7.22 | 6.4 | 0.428 | 1.1959 | 0.1 |
| 164 | 7.27 | 6.4 | 0.390 | 0.6563 | 0.1 |
| 165 | 7.35 | 6.4 | 0.368 | 0.6875 | 0.1 |
| 166 | 7.44 | 6.4 | 0.437 | 0.9457 | 0.1 |
| 167 | 7.54 | 6.4 | 0.375 | 1.1295 | 0.1 |
| 168 | 7.62 | 6.4 | 0.363 | 0.8945 | 0.1 |
| 169 | 7.68 | 6.3 | 0.355 | 0.6398 | 0.1 |
| 170 | 7.76 | 6.3 | 0.336 | 1.1208 | 0.1 |
| 171 | 7.83 | 6.3 | 0.383 | 1.0264 | 0.1 |
| 172 | 7.97 | 6.3 | 0.420 | 0.8071 | 0.1 |
| 173 | 8.13 | 6.3 | 0.538 | 0.5783 | 0.2 |
| 174 | 8.28 | 6.2 | 0.911 | 0.8781 | 0.8 |
| 175 | 8.39 | 6.2 | 0.665 | 0.5059 | 0.3 |
| 176 | 8.56 | 6.2 | 0.832 | 0.6096 | 0.4 |
| 177 | 8.73 | 6.1 | 0.590 | 0.6573 | 0.2 |
| 178 | 8.82 | 6.1 | 0.552 | 0.6842 | 0.2 |
| 179 | 9.07 | 6.0 | 0.272 | 0.6690 | 0.0 |
| 180 | 9.35 | 6.0 | 0.111 | 0.7708 | 0.0 |

The heat capacity comes to 1.25 MJ/(m³ K), and the last column to 0.0270 W/(m K). The mean mode moves at 0.29 km/s. Weighted by the particle conductivity, the median speed is 1.02 km/s, the median lifetime 0.39 ps and the median mean free path 0.33 nm.

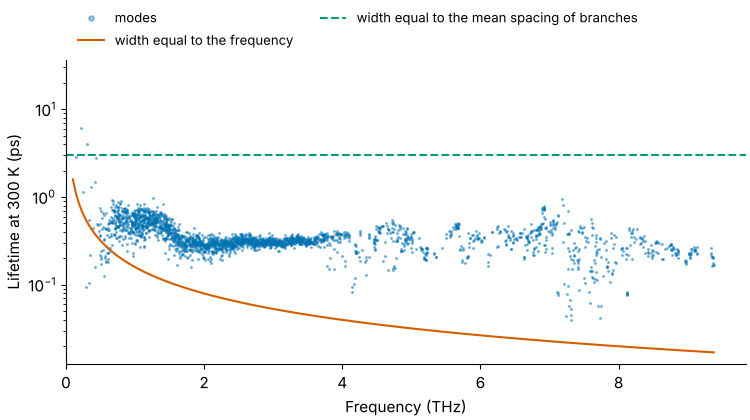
The lifetimes at 300 K of 2,500 modes of ordering F3-358, picked at random from the mesh's distinct wave vectors. Modes below the dashed line overlap their neighbours, as do some above it where branches crowd. Below the solid line a mode would hardly oscillate, and 20 of those drawn lie there.

#### The conductivity

Conductivities are in W/(m K). x, y and z are the Cartesian axes in which the conventional cell's unit vectors are a = (1.000, 0.000, 0.001), b = (−0.001, 1.000, −0.001), c = (−0.297, −0.308, 0.904).

| T (K) | xx | yy | zz | yz | xz | xy | Mean as particles | Mean between branches | Mean in total | Width ÷ frequency, capped at 100%, mean by heat capacity |
| --- | --- | --- | --- | --- | --- | --- | --- | --- | --- | --- |
| 50 | 0.230 | 0.296 | 0.276 | −0.012 | 0.011 | −0.006 | 0.093 | 0.174 | 0.267 | 4.5% |
| 100 | 0.289 | 0.356 | 0.274 | −0.006 | 0.010 | −0.004 | 0.062 | 0.244 | 0.306 | 8.2% |
| 150 | 0.305 | 0.364 | 0.277 | −0.004 | 0.009 | −0.003 | 0.048 | 0.267 | 0.315 | 11.7% |
| 200 | 0.306 | 0.359 | 0.277 | −0.003 | 0.008 | −0.002 | 0.038 | 0.276 | 0.314 | 15.2% |
| 300 | 0.298 | 0.344 | 0.273 | −0.002 | 0.006 | −0.001 | 0.027 | 0.278 | 0.305 | 22.1% |
| 400 | 0.288 | 0.329 | 0.266 | −0.002 | 0.005 | −0.001 | 0.021 | 0.274 | 0.295 | 28.9% |
| 500 | 0.278 | 0.316 | 0.260 | −0.001 | 0.004 | −0.001 | 0.017 | 0.268 | 0.284 | 35.6% |
| 600 | 0.269 | 0.303 | 0.253 | −0.001 | 0.004 | −0.001 | 0.014 | 0.261 | 0.275 | 42.1% |
| 750 | 0.256 | 0.286 | 0.244 | −0.001 | 0.003 | 0.000 | 0.011 | 0.251 | 0.262 | 51.5% |
| 900 | 0.245 | 0.271 | 0.235 | 0.000 | 0.003 | 0.000 | 0.009 | 0.241 | 0.250 | 60.0% |

At 300 K the principal values are 0.271, 0.299 and 0.344, and the terms between branches give 91% of the mean. From 300 to 600 K the mean goes as T to the power −0.15, where particles with a classical heat capacity would give −1. The value at 50 K hangs on few modes, and is the least sure.

With the heat capacity C, the mean conductivity gives the diffusivity κ/C, which sets how fast a change of temperature spreads, and the effusivity √(κC), which sets how much heat a surface takes up.

| T (K) | κ (W/(m K)) | C (MJ/(m³ K)) | Diffusivity (mm²/s) | Effusivity (W √s/(m² K)) |
| --- | --- | --- | --- | --- |
| 100 | 0.306 | 1.03 | 0.297 | 560 |
| 300 | 0.305 | 1.25 | 0.244 | 620 |
| 600 | 0.275 | 1.28 | 0.215 | 590 |

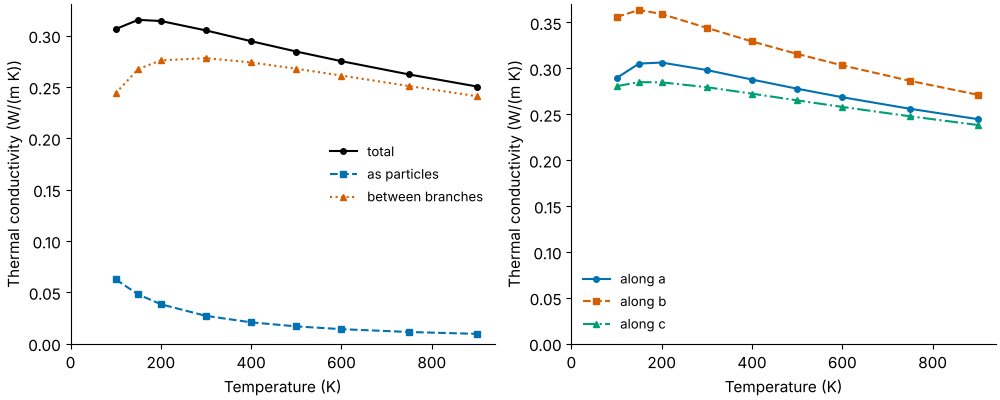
The lattice's thermal conductivity of ordering F3-358, from the first run (on a mesh, with Lorentzian lines), as the mean over directions with its two parts (left), and in total along the conventional cell's axes (right).

#### Which phonons carry it

| Frequency (THz) | Particle conductivity at 300 K (mW/(m K)) |
| --- | --- |
| 0.00 to 0.47 | 6.8 |
| 0.47 to 0.94 | 2.0 |
| 0.94 to 1.41 | 1.4 |
| 1.41 to 1.88 | 2.0 |
| 1.88 to 2.35 | 0.7 |
| 2.35 to 2.81 | 0.6 |
| 2.81 to 3.28 | 0.6 |
| 3.28 to 3.75 | 0.5 |
| 3.75 to 4.22 | 0.8 |
| 4.22 to 4.69 | 1.6 |
| 4.69 to 5.16 | 0.6 |
| 5.16 to 5.63 | 1.4 |
| 5.63 to 6.10 | 2.6 |
| 6.10 to 6.57 | 1.0 |
| 6.57 to 7.04 | 1.0 |
| 7.04 to 7.50 | 0.8 |
| 7.50 to 7.97 | 0.4 |
| 7.97 to 8.44 | 1.3 |
| 8.44 to 8.91 | 0.8 |
| 8.91 to 9.38 | 0.1 |

| Mean free path up to (nm) | Share of the particle conductivity |
| --- | --- |
| 0.030 | 0.3% |
| 0.060 | 3.4% |
| 0.12 | 16.4% |
| 0.24 | 37.3% |
| 0.48 | 63.1% |
| 0.96 | 76.9% |
| 1.9 | 79.4% |
| 3.9 | 85.2% |
| 7.7 | 90.1% |

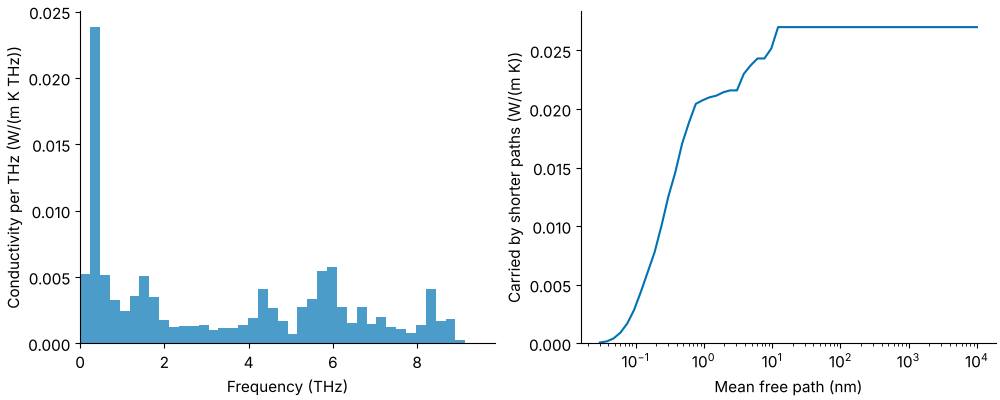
Which phonons of ordering F3-358 carry the particle part of the conductivity at 300 K, by frequency (left) and accumulated over mean free path (right). Half of it comes from under 2.8 THz, and half from paths shorter than 0.33 nm.

Walls a distance L apart add a rate of about v/L to each mode. This is the mean conductivity with them, taking the terms between branches as unchanged, beside that of an isotopically pure crystal.

| T (K) | Large crystal | L = 10 nm | L = 30 nm | L = 100 nm | L = 1,000 nm | No isotopes |
| --- | --- | --- | --- | --- | --- | --- |
| 100 | 0.306 | 0.291 | 0.298 | 0.303 | 0.306 | 0.308 |
| 300 | 0.305 | 0.302 | 0.304 | 0.305 | 0.305 | 0.305 |
| 600 | 0.275 | 0.274 | 0.275 | 0.275 | 0.275 | 0.275 |

#### Convergence

At 300 K, as means over directions in W/(m K):

| Run | Wave vectors | Range of the constants (Å) | As particles | Between branches | Total |
| --- | --- | --- | --- | --- | --- |
| Main | 75 | 6.99 | 0.027 | 0.278 | 0.305 |
| Coarser mesh | 32 | 6.99 | 0.023 | 0.281 | 0.304 |
| Coarser mesh and shorter range | 32 | 5.73 | 0.023 | 0.281 | 0.304 |

The runs' differences give an error bar on the mean at 300 K. Where the finer mesh gives more, what a mesh misses is taken to go as its spacing.

| Source | Arithmetic | Change (W/(m K)) |
| --- | --- | --- |
| Mesh, carried on to an endless one | (0.305 − 0.304)/(∛(75/32) − 1) | 0.003 |
| Range of the constants | 0.304 − 0.304 | 0.000 |

The root of the sum of their squares is 0.003 W/(m K).

A finite mesh misses the longest sound waves, and relaxation times treat collisions that keep the crystal momentum as if they resisted the flow. Both tend to make the value too low, and leaving out four-phonon scattering and defects makes it too high.

### The polymorph's values

At 300 K the mean is 0.305 ± 0.003 W/(m K). That bar is the mean's alone, and covers the mesh and the range of the third-order constants, but those constants weren't tested against DFT for ordering F3-358. It doesn't cover the harmonic supercell's size, four-phonon scattering, the shift of frequencies with temperature or defects, which may matter more.

At 300 K ordering F3-358 conducts 0.298, 0.344 and 0.279 W/(m K) along its conventional axes a, b and c. Half of its particle part comes from mean free paths under 0.33 nm, and grains of 30 nm would bring the mean down to 0.304 W/(m K).

Ordering F3-32 gives no value. In the learned potential 0.44% of its harmonic modes are imaginary beyond 0.3i THz, down to 0.80i THz, in a supercell of 1440 atoms. Most of those modes are interpolated between the supercell's own wave vectors. At q = (0, 1/2, 0) in the conventional cell's reciprocal axes, interpolation gives 0.81i THz, and a supercell that holds that wave vector gives 0.81i THz. So the structure may distort when cold. Values that start from harmonic phonons are given only where that share is at most 0.3%. Thermal motion may still hold the structure, which only dynamics can show. In ordering F3-358 the modes' widths at 300 K average 22% of their frequencies, counting none as over 100%, and modes wider than their frequency hold 0.9% of the heat capacity. The theory takes the widths to be small, so the value is far rougher than its bar. This is the lattice's part alone. If it is a metal, as in the DFT that relaxed it, the electrons carry heat too and scatter the phonons, and both are left out. For these phonons DFT's structure of ordering F3-358 was relaxed afresh in the learned potential, which changed it by −0.2% in volume and up to 0.40 Å in an atom's place. The phonons are those of the result, which can differ from the search's structure too. With the force constants interpolated between the supercell's own wave vectors, ordering F3-358 has imaginary modes down to 1.02i THz, which are left out of any sum that meets them. At q = (1/2, 1/2, 0) in the conventional cell's reciprocal axes, interpolation gives 1.02i THz, and a supercell that holds that wave vector gives 1.02i THz. So the structure may distort when cold, and values that hang on the lowest modes are unsure. The potential has no spins, so magnetic order, its heat capacity and its coupling to the lattice are left out. In ordering F3-358 58% of the rms force at 300 K isn't harmonic, so its values at that temperature and above are rough. For Cs in ordering F3-358 44% of the rms force isn't harmonic at 100 K, so that element's motion is rough from there. No separate long-range electric term is added to the phonons, so the splitting of longitudinal from transverse optical modes is missing at Γ and rough near it. The values are for a perfect crystal, and assume that the phase survives at each temperature.

The terms between branches here have Lorentzian lines, which overstate the pairs of modes that lie far apart in frequency. A rough test took the modes as damped oscillators instead, with 16 wave vectors, a small supercell and the widths found before. At 300 K it lowers the mean conductivity of ordering F3-358 by 10%, or 11% in the worst direction. So the values with Lorentzians are probably too high by about that much, which their bars don't cover.

These values are the first run's, whose Lorentzian lines overstate the terms between branches. Those of the later run, with no mesh and with damped oscillators, replace them.

Further known sources of error: the Lorentzian lines, which overstate the terms between branches.

## Powder patterns and thermal motion of polymorph F3

DFT here is VASP in r²SCAN+rVV10.

The phonons here are calculated in the learned interatomic potential that was used for the structure search.

A powder pattern is how a laboratory would recognise the phase. The lines' places follow from the cell by Bragg's law, λ = 2d sin θ, and their strengths from the structure factor F = Σ f·exp(−2π² g·U·g)·exp(2πi g·r), summed over the atoms. Here g is the reciprocal vector of length 1/d, r an atom's place, U its tensor of mean square displacements, and f its scattering strength. For X-rays f starts at the atomic number and falls with sin θ/λ, and for neutrons it's a fixed length, which doesn't grow with the atomic number. Both come from standard tables for neutral, natural atoms. The wavelength is set to λ = 1.5406 Å (copper Kα₁) throughout.

Polymorph F3 is an ensemble of orderings. Patterns were simulated for ordering F3-32 (P1, 60 atoms) and ordering F3-358 (P1, 60 atoms), which stand for 78% and 18% of its weight at 300 K, each for itself and for any uncalculated orderings that are assigned to it. The drawn pattern is their sum with those weights. Each is a periodic ordering, so disorder within a crystal isn't included.

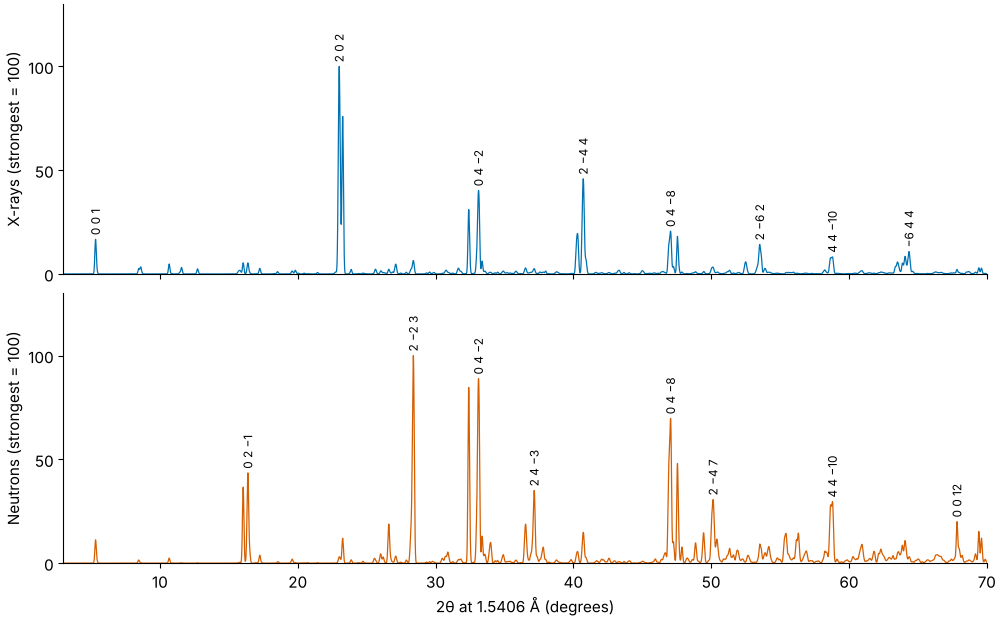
The calculated powder pattern of ordering F3-32 and ordering F3-358, added by their weights as separate crystallites, for X-rays (top) and neutrons (bottom). Lines are given a full width of 0.12°, and some strong peaks are labelled, in the conventional cell of ordering F3-32, by the reflection that adds the most at their top. Every ordering is drawn in its static cell, since not all have an expansion. None has thermal factors, for the same reason.

### Ordering F3-32

DFT's static cell, in P1, has a = 10.796, b = 10.822 and c = 18.219 Å, with α = 107.1°, β = 107.1° and γ = 90.0°. No thermal expansion could be calculated for it, so that cell is used, and a warm sample's lines would shift.

Its harmonic phonons in the learned potential aren't all real as interpolated, so no thermal factors are applied, and the lines at high angles are too strong.

#### The strongest X-ray line, worked through

For 2 −2 0, d = 3.8223 Å, so 2θ = 23.25° and sin θ/λ = 0.1308 per Å. Each element's sum is over its atoms in the calculated cell of 60, and holds their phases.

| Element | f (electrons) | Sum, real part | Imaginary part |
| --- | --- | --- | --- |
| Cl | 14.24 | −8.143 | 0.176 |
| Hg | 73.76 | 3.998 | −0.116 |
| Sr | 33.01 | 1.999 | −0.053 |
| Ca | 16.31 | 1.998 | −0.055 |
| Cs | 48.58 | 11.982 | −0.120 |
| Eu | 56.47 | 1.999 | −0.046 |
| Pb | 75.23 | 1.999 | 0.058 |

Adding f times each sum gives |F| = 1123.0 electrons. The line's strength is |F|² times the number of equivalent reflections, 2, times the Lorentz and polarisation factor (1 + cos²2θ)/(sin²θ·cos θ) = 46.4. Neutrons have the same form without the factor 1 + cos²2θ.

#### Lines

From 2θ = 3.1° to 70°, 357 distinct reflections reach 1% of the strongest for X-rays or for neutrons. These are the 150 strongest. Reflections that overlap are listed apart.

| h k l | d (Å) | 2θ (°) | Equivalents | X-ray F (electrons) | X-ray strength (strongest = 100) | Neutron F (fm) | Neutron strength (strongest = 100) |
| --- | --- | --- | --- | --- | --- | --- | --- |
| 0 0 1 | 16.5659 | 5.33 | 2 | 179.3 | 50.7 | 31.6 | 14.5 |
| 1 0 0 | 10.2704 | 8.60 | 2 | 79.5 | 3.8 | 5.3 | 0.2 |
| 1 0 −1 | 10.2599 | 8.61 | 2 | 74.5 | 3.3 | 3.0 | 0.1 |
| 0 0 2 | 8.2829 | 10.67 | 2 | 194.6 | 14.8 | 29.6 | 3.2 |
| 1 −1 0 | 7.6445 | 11.57 | 2 | 114.8 | 4.4 | 4.9 | 0.1 |
| 1 1 −1 | 7.6421 | 11.57 | 2 | 116.9 | 4.5 | 5.9 | 0.1 |
| 0 0 3 | 5.5220 | 16.04 | 2 | 287.4 | 14.1 | 158.3 | 40.6 |
| 0 2 −1 | 5.4111 | 16.37 | 2 | 227.1 | 8.4 | 137.4 | 29.4 |
| 2 0 −1 | 5.3982 | 16.41 | 2 | 220.9 | 7.9 | 134.2 | 27.9 |
| 0 2 2 | 3.8713 | 22.95 | 2 | 1004.9 | 82.3 | 33.0 | 0.9 |
| 2 0 2 | 3.8635 | 23.00 | 2 | 1014.7 | 83.5 | 39.9 | 1.3 |
| 0 2 −4 | 3.8584 | 23.03 | 2 | 1003.6 | 81.5 | 31.0 | 0.8 |
| 2 0 −4 | 3.8568 | 23.04 | 2 | 1020.3 | 84.1 | 41.4 | 1.4 |
| 2 −2 0 | 3.8223 | 23.25 | 2 | 1123.0 | 100.0 | 94.4 | 7.0 |
| 2 2 −2 | 3.8210 | 23.26 | 2 | 1122.5 | 99.8 | 94.5 | 7.0 |
| 1 3 −1 | 3.3529 | 26.56 | 2 | 103.6 | 0.6 | 72.7 | 3.2 |
| 1 −3 0 | 3.3528 | 26.56 | 2 | 135.3 | 1.1 | 80.0 | 3.9 |
| 1 −3 2 | 3.3493 | 26.59 | 2 | 149.4 | 1.3 | 82.6 | 4.1 |
| 1 3 −3 | 3.3479 | 26.60 | 2 | 106.9 | 0.7 | 70.2 | 3.0 |
| 3 1 −1 | 3.3461 | 26.62 | 2 | 133.2 | 1.1 | 77.4 | 3.6 |
| 3 −1 0 | 3.3453 | 26.63 | 2 | 99.2 | 0.6 | 75.5 | 3.5 |
| 3 1 −3 | 3.3425 | 26.65 | 2 | 146.5 | 1.3 | 87.3 | 4.6 |
| 0 0 5 | 3.3132 | 26.89 | 2 | 223.6 | 2.9 | 36.4 | 0.8 |
| 0 2 3 | 3.2941 | 27.05 | 2 | 284.9 | 4.7 | 46.8 | 1.3 |
| 2 0 3 | 3.2886 | 27.09 | 2 | 290.0 | 4.8 | 52.1 | 1.6 |
| 0 2 −5 | 3.2835 | 27.14 | 2 | 281.6 | 4.5 | 48.9 | 1.4 |
| 2 0 −5 | 3.2831 | 27.14 | 2 | 275.4 | 4.3 | 46.6 | 1.3 |
| −1 3 1 | 3.1655 | 28.17 | 2 | 134.5 | 1.0 | 76.6 | 3.2 |
| 3 1 0 | 3.1599 | 28.22 | 2 | 129.0 | 0.9 | 73.0 | 2.9 |
| 1 −3 3 | 3.1596 | 28.22 | 2 | 155.8 | 1.3 | 80.9 | 3.5 |
| 3 −1 1 | 3.1580 | 28.24 | 2 | 107.9 | 0.6 | 75.7 | 3.1 |
| 3 1 −4 | 3.1539 | 28.27 | 2 | 159.8 | 1.3 | 88.6 | 4.2 |
| 2 2 1 | 3.1474 | 28.33 | 2 | 306.2 | 4.9 | 251.7 | 34.1 |
| −2 2 3 | 3.1445 | 28.36 | 2 | 311.6 | 5.1 | 253.7 | 34.6 |
| 2 −2 3 | 3.1411 | 28.39 | 2 | 306.0 | 4.9 | 249.7 | 33.4 |
| 2 2 −5 | 3.1369 | 28.43 | 2 | 311.4 | 5.0 | 252.5 | 34.1 |
| 0 2 4 | 2.8298 | 31.59 | 2 | 265.9 | 2.9 | 42.4 | 0.8 |
| 2 0 4 | 2.8259 | 31.64 | 2 | 260.1 | 2.8 | 39.2 | 0.7 |
| 2 0 −6 | 2.8216 | 31.69 | 2 | 258.9 | 2.8 | 38.8 | 0.7 |
| 0 2 −6 | 2.8214 | 31.69 | 2 | 261.3 | 2.8 | 41.9 | 0.8 |
| 0 0 6 | 2.7610 | 32.40 | 2 | 1475.9 | 85.4 | 488.9 | 100.0 |
| 0 4 −2 | 2.7055 | 33.08 | 2 | 1513.1 | 85.8 | 450.8 | 81.8 |
| 4 0 −2 | 2.6991 | 33.16 | 2 | 1497.5 | 83.6 | 438.0 | 76.9 |
| 3 1 2 | 2.6381 | 33.95 | 2 | 136.8 | 0.7 | 89.3 | 3.1 |
| 1 −3 5 | 2.6345 | 34.00 | 2 | 120.6 | 0.5 | 87.1 | 2.9 |
| 0 2 5 | 2.4627 | 36.45 | 2 | 292.7 | 2.6 | 141.2 | 6.7 |
| 2 0 5 | 2.4598 | 36.50 | 2 | 305.8 | 2.8 | 152.6 | 7.8 |
| 2 0 −7 | 2.4564 | 36.55 | 2 | 306.1 | 2.8 | 157.3 | 8.3 |
| 0 2 −7 | 2.4560 | 36.56 | 2 | 281.4 | 2.4 | 136.5 | 6.2 |
| 0 4 1 | 2.4328 | 36.92 | 2 | 173.0 | 0.9 | 96.9 | 3.1 |
| 4 0 1 | 2.4266 | 37.02 | 2 | 182.5 | 1.0 | 106.7 | 3.7 |
| 4 0 −5 | 2.4233 | 37.07 | 2 | 174.0 | 0.9 | 104.9 | 3.6 |
| 2 −4 1 | 2.4191 | 37.14 | 2 | 264.8 | 2.0 | 193.0 | 12.1 |
| 2 4 −3 | 2.4184 | 37.15 | 2 | 279.5 | 2.3 | 204.3 | 13.6 |
| −4 2 1 | 2.4156 | 37.19 | 2 | 262.4 | 2.0 | 193.1 | 12.1 |
| 4 2 −3 | 2.4150 | 37.20 | 2 | 250.9 | 1.8 | 183.1 | 10.9 |
| 0 0 7 | 2.3666 | 37.99 | 2 | 389.2 | 4.2 | 85.6 | 2.3 |
| 2 2 4 | 2.2417 | 40.20 | 2 | 891.3 | 19.4 | 85.8 | 2.1 |
| −2 2 6 | 2.2394 | 40.24 | 2 | 898.5 | 19.7 | 86.5 | 2.1 |
| 2 −2 6 | 2.2369 | 40.28 | 2 | 899.9 | 19.7 | 90.1 | 2.3 |
| 2 2 −8 | 2.2341 | 40.34 | 2 | 905.1 | 19.9 | 90.1 | 2.3 |
| 2 4 0 | 2.2184 | 40.64 | 2 | 979.5 | 22.9 | 104.8 | 3.0 |
| −2 4 2 | 2.2176 | 40.65 | 2 | 973.6 | 22.6 | 96.2 | 2.6 |
| 4 2 0 | 2.2151 | 40.70 | 2 | 981.0 | 22.9 | 105.9 | 3.1 |
| 2 −4 4 | 2.2140 | 40.72 | 2 | 979.1 | 22.7 | 100.9 | 2.8 |
| 4 −2 2 | 2.2132 | 40.74 | 2 | 994.4 | 23.4 | 115.0 | 3.6 |
| −4 2 4 | 2.2131 | 40.74 | 2 | 998.0 | 23.6 | 114.1 | 3.6 |
| 2 4 −6 | 2.2122 | 40.75 | 2 | 993.7 | 23.4 | 111.7 | 3.4 |
| 4 2 −6 | 2.2102 | 40.79 | 2 | 983.2 | 22.8 | 101.2 | 2.8 |
| 0 4 4 | 1.9356 | 46.90 | 2 | 1227.2 | 26.0 | 430.6 | 39.9 |
| 4 0 4 | 1.9317 | 47.00 | 2 | 1199.6 | 24.7 | 407.0 | 35.5 |
| 0 4 −8 | 1.9292 | 47.07 | 2 | 1224.6 | 25.7 | 423.6 | 38.4 |
| 4 0 −8 | 1.9284 | 47.09 | 2 | 1217.7 | 25.4 | 413.7 | 36.6 |
| 4 −4 0 | 1.9111 | 47.54 | 2 | 1250.3 | 26.2 | 372.1 | 29.1 |
| 4 4 −4 | 1.9105 | 47.56 | 2 | 1248.7 | 26.1 | 372.8 | 29.2 |
| 4 4 −3 | 1.8987 | 47.87 | 2 | 233.8 | 0.9 | 122.3 | 3.1 |
| 4 4 −2 | 1.8631 | 48.84 | 2 | 234.8 | 0.9 | 120.1 | 2.9 |
| −4 4 2 | 1.8627 | 48.86 | 2 | 236.0 | 0.9 | 122.4 | 3.0 |
| 4 −4 2 | 1.8617 | 48.88 | 2 | 223.0 | 0.8 | 117.4 | 2.8 |
| 4 4 −6 | 1.8602 | 48.93 | 2 | 218.6 | 0.7 | 118.1 | 2.8 |
| 0 0 9 | 1.8407 | 49.48 | 2 | 379.7 | 2.2 | 164.5 | 5.3 |
| 2 4 3 | 1.8226 | 50.00 | 2 | 347.4 | 1.8 | 213.7 | 8.8 |
| −2 4 5 | 1.8215 | 50.04 | 2 | 335.7 | 1.7 | 207.6 | 8.3 |
| 4 2 3 | 1.8205 | 50.06 | 2 | 319.9 | 1.5 | 188.7 | 6.9 |
| 4 −2 5 | 1.8181 | 50.14 | 2 | 318.4 | 1.5 | 193.1 | 7.2 |
| −4 2 7 | 1.8180 | 50.14 | 2 | 315.5 | 1.5 | 195.1 | 7.3 |
| 2 −4 7 | 1.8175 | 50.15 | 2 | 335.7 | 1.7 | 211.9 | 8.6 |
| 2 4 −9 | 1.8158 | 50.20 | 2 | 346.7 | 1.8 | 226.2 | 9.8 |
| 4 2 −9 | 1.8150 | 50.23 | 2 | 297.8 | 1.3 | 181.8 | 6.3 |
| 0 4 5 | 1.7842 | 51.15 | 2 | 398.1 | 2.2 | 123.8 | 2.9 |
| 4 0 5 | 1.7810 | 51.26 | 2 | 399.6 | 2.3 | 123.0 | 2.8 |
| 0 2 8 | 1.7444 | 52.41 | 2 | 634.3 | 5.4 | 7.9 | 0.0 |
| 2 0 8 | 1.7431 | 52.45 | 2 | 674.8 | 6.1 | 36.1 | 0.2 |
| 2 0 −10 | 1.7412 | 52.51 | 2 | 685.7 | 6.3 | 39.8 | 0.3 |
| 0 2 −10 | 1.7408 | 52.53 | 2 | 633.4 | 5.4 | 10.7 | 0.0 |
| 0 6 0 | 1.7162 | 53.34 | 2 | 746.7 | 7.2 | 42.1 | 0.3 |
| 0 6 −6 | 1.7128 | 53.45 | 2 | 743.8 | 7.1 | 49.5 | 0.4 |
| 6 0 0 | 1.7117 | 53.49 | 2 | 773.5 | 7.7 | 16.9 | 0.0 |
| 2 −6 2 | 1.7109 | 53.52 | 2 | 992.2 | 12.6 | 175.7 | 5.3 |
| 2 6 −4 | 1.7106 | 53.53 | 2 | 989.4 | 12.5 | 174.6 | 5.3 |
| 6 0 −6 | 1.7100 | 53.55 | 2 | 783.2 | 7.8 | 16.3 | 0.0 |
| −6 2 2 | 1.7076 | 53.63 | 2 | 971.4 | 12.0 | 152.5 | 4.0 |
| 6 2 −4 | 1.7073 | 53.64 | 2 | 971.5 | 12.0 | 154.2 | 4.1 |
| 2 2 7 | 1.6606 | 55.27 | 2 | 61.6 | 0.0 | 204.0 | 6.8 |
| −2 2 9 | 1.6591 | 55.33 | 2 | 56.8 | 0.0 | 209.8 | 7.2 |
| 2 −2 9 | 1.6576 | 55.38 | 2 | 56.6 | 0.0 | 199.7 | 6.5 |
| 2 2 −11 | 1.6560 | 55.44 | 2 | 50.7 | 0.0 | 208.2 | 7.1 |
| 2 6 −1 | 1.6357 | 56.19 | 2 | 109.5 | 0.1 | 173.5 | 4.8 |
| −2 6 1 | 1.6355 | 56.20 | 2 | 112.3 | 0.1 | 173.7 | 4.8 |
| 2 −6 5 | 1.6330 | 56.29 | 2 | 107.9 | 0.1 | 164.9 | 4.3 |
| 6 2 −1 | 1.6324 | 56.31 | 2 | 85.8 | 0.1 | 142.6 | 3.2 |
| 2 6 −7 | 1.6322 | 56.32 | 2 | 113.5 | 0.1 | 170.1 | 4.6 |
| 6 −2 1 | 1.6317 | 56.34 | 2 | 88.2 | 0.1 | 141.5 | 3.2 |
| −6 2 5 | 1.6311 | 56.36 | 2 | 93.8 | 0.1 | 145.5 | 3.4 |
| 6 2 −7 | 1.6299 | 56.41 | 2 | 92.3 | 0.1 | 143.1 | 3.3 |
| 4 4 2 | 1.5737 | 58.61 | 2 | 1037.2 | 11.2 | 350.4 | 18.4 |
| −4 4 6 | 1.5722 | 58.67 | 2 | 1054.5 | 11.5 | 355.6 | 18.9 |
| 4 −4 6 | 1.5706 | 58.74 | 2 | 1034.8 | 11.1 | 340.4 | 17.3 |
| 4 4 −10 | 1.5684 | 58.83 | 2 | 1052.9 | 11.4 | 350.8 | 18.3 |
| 4 4 3 | 1.4892 | 62.30 | 2 | 417.0 | 1.6 | 165.9 | 3.8 |
| −4 4 7 | 1.4877 | 62.37 | 2 | 388.4 | 1.4 | 156.4 | 3.3 |
| 4 −4 7 | 1.4860 | 62.45 | 2 | 393.2 | 1.4 | 159.3 | 3.5 |
| 4 4 −11 | 1.4840 | 62.54 | 2 | 372.8 | 1.3 | 152.0 | 3.1 |
| 2 4 6 | 1.4674 | 63.33 | 2 | 673.2 | 4.0 | 87.8 | 1.0 |
| −2 4 8 | 1.4664 | 63.38 | 2 | 676.1 | 4.0 | 82.7 | 0.9 |
| 4 2 6 | 1.4661 | 63.39 | 2 | 655.6 | 3.8 | 70.0 | 0.7 |
| 4 −2 8 | 1.4641 | 63.49 | 2 | 664.8 | 3.9 | 75.2 | 0.8 |
| −4 2 10 | 1.4640 | 63.49 | 2 | 671.4 | 3.9 | 71.7 | 0.7 |
| 2 −4 10 | 1.4633 | 63.53 | 2 | 684.8 | 4.1 | 92.7 | 1.1 |
| 2 4 −12 | 1.4620 | 63.59 | 2 | 700.6 | 4.3 | 103.2 | 1.4 |
| 4 2 −12 | 1.4618 | 63.60 | 2 | 661.5 | 3.8 | 58.4 | 0.5 |
| 2 6 2 | 1.4565 | 63.86 | 2 | 818.2 | 5.8 | 153.6 | 3.1 |
| −2 6 4 | 1.4560 | 63.88 | 2 | 826.5 | 5.9 | 155.7 | 3.2 |
| 6 2 2 | 1.4539 | 63.99 | 2 | 806.3 | 5.6 | 140.9 | 2.6 |
| 6 −2 4 | 1.4527 | 64.05 | 2 | 814.1 | 5.7 | 144.9 | 2.8 |
| 2 −6 8 | 1.4526 | 64.05 | 2 | 843.3 | 6.1 | 170.7 | 3.8 |
| −6 2 8 | 1.4519 | 64.08 | 2 | 829.6 | 5.9 | 148.2 | 2.9 |
| 2 6 −10 | 1.4517 | 64.10 | 2 | 844.3 | 6.1 | 168.1 | 3.7 |
| 6 2 −10 | 1.4504 | 64.16 | 2 | 834.8 | 5.9 | 152.7 | 3.0 |
| 4 6 −2 | 1.4484 | 64.26 | 2 | 752.4 | 4.8 | 20.2 | 0.1 |
| −4 6 2 | 1.4481 | 64.27 | 2 | 786.6 | 5.2 | 48.4 | 0.3 |
| 6 4 −2 | 1.4470 | 64.33 | 2 | 787.3 | 5.2 | 57.0 | 0.4 |
| 4 −6 4 | 1.4468 | 64.34 | 2 | 780.9 | 5.2 | 43.1 | 0.2 |
| −6 4 4 | 1.4464 | 64.36 | 2 | 774.5 | 5.1 | 31.1 | 0.1 |
| 6 −4 2 | 1.4461 | 64.38 | 2 | 774.1 | 5.1 | 36.4 | 0.2 |
| 4 6 −8 | 1.4457 | 64.39 | 2 | 753.8 | 4.8 | 11.2 | 0.0 |
| 6 4 −8 | 1.4446 | 64.45 | 2 | 803.3 | 5.4 | 62.3 | 0.5 |
| 0 0 12 | 1.3805 | 67.83 | 2 | 856.3 | 5.5 | 416.5 | 21.0 |
| 0 8 −4 | 1.3528 | 69.42 | 2 | 1095.7 | 8.7 | 405.2 | 19.3 |
| 8 0 −4 | 1.3496 | 69.61 | 2 | 1056.0 | 8.0 | 354.9 | 14.7 |

### Ordering F3-358

DFT's static cell, in P1, has a = 10.729, b = 11.023 and c = 17.997 Å, with α = 107.8°, β = 107.3° and γ = 90.1°. The thermal strain comes from the learned potential's phonons in twelve strained cells. To first order it is the elastic compliance times Σ E·γ/V, where E is a mode's energy with its zero-point part, γ its Grüneisen tensor and V the volume. At 300 K that gives 1.60%, 0.47% and 0.73% along a, b and c. The cell then has a = 10.900, b = 11.075 and c = 18.128 Å, with α = 107.5°, β = 107.2° and γ = 90.1°, which is 3.0% larger in volume. The fractional coordinates are left as DFT's.

#### Thermal motion

An atom of mass m has U = Σ E·e·e*/(m·ω²), averaged over the mesh's wave vectors and summed over the branches, where E is a mode's energy with its zero-point part and e the atom's part of its eigenvector. These come from the learned potential's harmonic phonons, on a mesh of 8×8×4. A finite mesh misses a little of the longest waves' motion. At 300 K the distinct sites have the following, in Å², with B = 8π²U for the mean.

| Element and Wyckoff letter | x | y | z | Least U | Middle | Greatest | Mean U | B |
| --- | --- | --- | --- | --- | --- | --- | --- | --- |
| Cl a | 0.4298 | 0.2355 | 0.8532 | 0.0158 | 0.0354 | 0.1199 | 0.0571 | 4.50 |
| Cl a | 0.5830 | 0.3337 | 0.1665 | 0.0302 | 0.0408 | 0.0467 | 0.0392 | 3.10 |
| Cl a | 0.4857 | 0.9166 | 0.3293 | 0.0169 | 0.0429 | 0.0550 | 0.0383 | 3.02 |
| Cl a | 0.4171 | 0.4147 | 0.3311 | 0.0221 | 0.0413 | 0.0442 | 0.0359 | 2.83 |
| Cl a | 0.2054 | 0.7496 | 0.0080 | 0.0171 | 0.0577 | 0.0623 | 0.0457 | 3.61 |
| Cl a | 0.2407 | 0.2532 | 0.0051 | 0.0164 | 0.0586 | 0.0932 | 0.0561 | 4.43 |
| Cl a | 0.2502 | 0.4975 | 0.4948 | 0.0175 | 0.0467 | 0.0489 | 0.0377 | 2.98 |
| Cl a | 0.0884 | 0.3373 | 0.1711 | 0.0219 | 0.0469 | 0.0620 | 0.0436 | 3.44 |
| Cl a | 0.8380 | 0.0924 | 0.1683 | 0.0349 | 0.0472 | 0.0619 | 0.0480 | 3.79 |
| Cl a | 0.8354 | 0.5795 | 0.1727 | 0.0386 | 0.0422 | 0.0516 | 0.0442 | 3.49 |
| Cl a | 0.3318 | 0.0828 | 0.1680 | 0.0180 | 0.0560 | 0.0594 | 0.0445 | 3.51 |
| Cl a | 0.3405 | 0.5895 | 0.1714 | 0.0183 | 0.0465 | 0.0655 | 0.0434 | 3.43 |
| Cl a | 0.7439 | 0.4963 | 0.4946 | 0.0199 | 0.0385 | 0.0412 | 0.0332 | 2.62 |
| Cl a | 0.9058 | 0.7147 | 0.8210 | 0.0152 | 0.0353 | 0.0683 | 0.0396 | 3.13 |
| Cl a | 0.7660 | 0.2499 | 0.0008 | 0.0167 | 0.0616 | 0.0754 | 0.0512 | 4.04 |
| Cl a | 0.7911 | 0.7428 | 0.9983 | 0.0174 | 0.0563 | 0.0652 | 0.0463 | 3.66 |
| Cl a | 0.5240 | 0.0768 | 0.6656 | 0.0161 | 0.0448 | 0.0664 | 0.0425 | 3.35 |
| Cl a | 0.5764 | 0.5839 | 0.6669 | 0.0167 | 0.0430 | 0.0494 | 0.0364 | 2.87 |
| Cl a | 0.5600 | 0.8261 | 0.1282 | 0.0152 | 0.0448 | 0.0512 | 0.0371 | 2.93 |
| Cl a | 0.4338 | 0.6120 | 0.8463 | 0.0155 | 0.0525 | 0.0730 | 0.0470 | 3.71 |
| Cl a | 0.0969 | 0.4100 | 0.8284 | 0.0176 | 0.0543 | 0.0670 | 0.0463 | 3.66 |
| Cl a | 0.2291 | 0.9156 | 0.8372 | 0.0181 | 0.0481 | 0.0801 | 0.0487 | 3.85 |
| Cl a | 0.7157 | 0.4121 | 0.8286 | 0.0164 | 0.0462 | 0.0638 | 0.0421 | 3.33 |
| Cl a | 0.6186 | 0.9123 | 0.8361 | 0.0165 | 0.0452 | 0.0568 | 0.0395 | 3.12 |
| Cl a | 0.1140 | 0.8529 | 0.2088 | 0.0158 | 0.0624 | 0.0666 | 0.0483 | 3.81 |
| Cl a | 0.2214 | 0.9740 | 0.4505 | 0.0168 | 0.0514 | 0.0584 | 0.0422 | 3.33 |
| Cl a | 0.0841 | 0.5806 | 0.6583 | 0.0193 | 0.0420 | 0.0569 | 0.0394 | 3.11 |
| Cl a | 0.1479 | 0.0755 | 0.6607 | 0.0172 | 0.0470 | 0.0695 | 0.0445 | 3.52 |
| Cl a | 0.9175 | 0.4164 | 0.3355 | 0.0216 | 0.0453 | 0.0634 | 0.0434 | 3.43 |
| Cl a | 0.8386 | 0.9213 | 0.3372 | 0.0178 | 0.0469 | 0.0519 | 0.0389 | 3.07 |
| Cl a | 0.9031 | 0.0885 | 0.8155 | 0.0156 | 0.0425 | 0.0738 | 0.0440 | 3.47 |
| Cl a | 0.7794 | 0.0332 | 0.5512 | 0.0164 | 0.0396 | 0.0597 | 0.0386 | 3.04 |
| Cl a | 0.4999 | 0.7419 | 0.4960 | 0.0197 | 0.0479 | 0.0607 | 0.0428 | 3.38 |
| Cl a | 0.4973 | 0.2565 | 0.5003 | 0.0192 | 0.0585 | 0.0696 | 0.0491 | 3.87 |
| Cl a | 0.9940 | 0.7482 | 0.4938 | 0.0183 | 0.0747 | 0.0821 | 0.0584 | 4.61 |
| Cl a | 0.0029 | 0.2496 | 0.4987 | 0.0180 | 0.0811 | 0.0998 | 0.0663 | 5.23 |
| Ca a | 0.3393 | 0.8372 | 0.1711 | 0.0162 | 0.0173 | 0.0192 | 0.0176 | 1.39 |
| Ca a | 0.6704 | 0.6641 | 0.8350 | 0.0163 | 0.0174 | 0.0186 | 0.0174 | 1.38 |
| Sr a | 0.1648 | 0.1623 | 0.8297 | 0.0171 | 0.0192 | 0.0192 | 0.0185 | 1.46 |
| Sr a | 0.4998 | 0.9982 | 0.4954 | 0.0172 | 0.0182 | 0.0202 | 0.0185 | 1.46 |
| Cs a | 0.0094 | 0.4988 | 0.0165 | 0.0302 | 0.0419 | 0.0533 | 0.0418 | 3.30 |
| Cs a | 0.0054 | 0.0086 | 0.0085 | 0.0393 | 0.0452 | 0.0761 | 0.0535 | 4.23 |
| Cs a | 0.1697 | 0.1887 | 0.3303 | 0.0339 | 0.0386 | 0.0571 | 0.0432 | 3.41 |
| Cs a | 0.5065 | 0.0304 | 0.0110 | 0.0299 | 0.0462 | 0.0628 | 0.0463 | 3.66 |
| Cs a | 0.3298 | 0.8034 | 0.6560 | 0.0315 | 0.0338 | 0.0606 | 0.0419 | 3.31 |
| Cs a | 0.3331 | 0.3472 | 0.6616 | 0.0351 | 0.0454 | 0.1008 | 0.0604 | 4.77 |
| Cs a | 0.5142 | 0.5030 | 0.0200 | 0.0300 | 0.0451 | 0.1017 | 0.0589 | 4.65 |
| Cs a | 0.8248 | 0.3634 | 0.6553 | 0.0335 | 0.0386 | 0.0419 | 0.0380 | 3.00 |
| Cs a | 0.6606 | 0.1899 | 0.3279 | 0.0316 | 0.0376 | 0.0535 | 0.0409 | 3.23 |
| Cs a | 0.6622 | 0.6392 | 0.3297 | 0.0322 | 0.0335 | 0.0412 | 0.0356 | 2.81 |
| Cs a | 0.8210 | 0.8002 | 0.6485 | 0.0314 | 0.0325 | 0.0652 | 0.0430 | 3.40 |
| Cs a | 0.1707 | 0.6410 | 0.3307 | 0.0341 | 0.0402 | 0.0694 | 0.0479 | 3.78 |
| Eu a | 0.6635 | 0.1621 | 0.8302 | 0.0173 | 0.0179 | 0.0189 | 0.0181 | 1.43 |
| Eu a | 0.9977 | 0.9999 | 0.4974 | 0.0166 | 0.0188 | 0.0209 | 0.0188 | 1.48 |
| Hg a | 0.3347 | 0.3346 | 0.1685 | 0.0174 | 0.0260 | 0.0294 | 0.0243 | 1.92 |
| Hg a | 0.8373 | 0.3353 | 0.1696 | 0.0150 | 0.0201 | 0.0252 | 0.0201 | 1.59 |
| Hg a | 0.4976 | 0.4982 | 0.4973 | 0.0152 | 0.0193 | 0.0236 | 0.0194 | 1.53 |
| Hg a | 0.9990 | 0.4985 | 0.4963 | 0.0173 | 0.0197 | 0.0266 | 0.0212 | 1.67 |
| Pb a | 0.8357 | 0.8369 | 0.1705 | 0.0183 | 0.0187 | 0.0207 | 0.0192 | 1.52 |
| Pb a | 0.1686 | 0.6655 | 0.8387 | 0.0177 | 0.0197 | 0.0212 | 0.0195 | 1.54 |

| T (K) | Mean U of Cl | Mean U of Ca | Mean U of Sr | Mean U of Cs | Mean U of Eu | Mean U of Hg | Mean U of Pb |
| --- | --- | --- | --- | --- | --- | --- | --- |
| 0 | 0.0055 | 0.0028 | 0.0022 | 0.0033 | 0.0017 | 0.0017 | 0.0016 |
| 100 | 0.0158 | 0.0066 | 0.0066 | 0.0156 | 0.0064 | 0.0073 | 0.0066 |
| 200 | 0.0299 | 0.0119 | 0.0125 | 0.0307 | 0.0124 | 0.0142 | 0.0130 |
| 300 | 0.0444 | 0.0175 | 0.0185 | 0.0460 | 0.0184 | 0.0212 | 0.0194 |
| 400 | 0.0590 | 0.0231 | 0.0246 | 0.0612 | 0.0245 | 0.0283 | 0.0258 |
| 600 | 0.0883 | 0.0345 | 0.0368 | 0.0918 | 0.0367 | 0.0424 | 0.0387 |
| 900 | 0.1323 | 0.0516 | 0.0551 | 0.1376 | 0.0550 | 0.0635 | 0.0580 |

#### The strongest X-ray line, worked through

For 2 0 2, d = 3.8711 Å, so 2θ = 22.96° and sin θ/λ = 0.1292 per Å. Each element's sum is over its atoms in the calculated cell of 60, and holds their phases and thermal factors.

| Element | f (electrons) | Sum, real part | Imaginary part |
| --- | --- | --- | --- |
| Cl | 14.29 | −9.568 | 0.009 |
| Ca | 16.36 | 1.945 | 0.193 |
| Sr | 33.08 | 1.946 | −0.128 |
| Cs | 48.69 | 10.993 | 0.026 |
| Eu | 56.58 | 1.948 | −0.137 |
| Hg | 73.89 | 3.882 | 0.004 |
| Pb | 75.36 | 1.944 | 0.165 |

Adding f times each sum gives |F| = 1038.3 electrons. The line's strength is |F|² times the number of equivalent reflections, 2, times the Lorentz and polarisation factor (1 + cos²2θ)/(sin²θ·cos θ) = 47.6. Neutrons have the same form without the factor 1 + cos²2θ.

#### Lines

From 2θ = 3.1° to 70°, 306 distinct reflections reach 1% of the strongest for X-rays or for neutrons. These are the 150 strongest. Reflections that overlap are listed apart.

| h k l | d (Å) | 2θ (°) | Equivalents | X-ray F (electrons) | X-ray strength (strongest = 100) | Neutron F (fm) | Neutron strength (strongest = 100) |
| --- | --- | --- | --- | --- | --- | --- | --- |
| 0 0 1 | 16.4281 | 5.38 | 2 | 103.7 | 19.0 | 18.7 | 6.5 |
| 0 1 0 | 10.5076 | 8.41 | 2 | 162.2 | 18.9 | 26.7 | 5.4 |
| 0 1 −1 | 10.4812 | 8.43 | 2 | 162.5 | 18.9 | 27.2 | 5.6 |
| 1 0 0 | 10.3586 | 8.53 | 2 | 65.3 | 3.0 | 2.3 | 0.0 |
| 1 0 −1 | 10.3323 | 8.55 | 2 | 67.5 | 3.2 | 2.6 | 0.0 |
| 0 0 2 | 8.2140 | 10.76 | 2 | 90.1 | 3.6 | 10.6 | 0.5 |
| 1 1 0 | 7.0331 | 12.58 | 2 | 129.9 | 5.4 | 7.7 | 0.2 |
| 1 −1 1 | 7.0289 | 12.58 | 2 | 129.5 | 5.3 | 7.3 | 0.2 |
| −1 1 1 | 7.0283 | 12.58 | 2 | 127.0 | 5.1 | 7.8 | 0.2 |
| 1 1 −2 | 7.0009 | 12.63 | 2 | 128.7 | 5.2 | 8.7 | 0.3 |
| 1 1 1 | 5.6578 | 15.65 | 2 | 126.0 | 3.2 | 7.2 | 0.1 |
| 1 −1 2 | 5.6474 | 15.68 | 2 | 127.0 | 3.3 | 6.3 | 0.1 |
| −1 1 2 | 5.6468 | 15.68 | 2 | 123.3 | 3.1 | 5.6 | 0.1 |
| 1 1 −3 | 5.6243 | 15.74 | 2 | 130.3 | 3.4 | 8.2 | 0.1 |
| 0 2 −1 | 5.5372 | 15.99 | 2 | 262.3 | 13.5 | 143.2 | 43.7 |
| 0 0 3 | 5.4760 | 16.17 | 2 | 245.1 | 11.5 | 137.2 | 39.3 |
| 2 0 −1 | 5.4499 | 16.25 | 2 | 217.3 | 8.9 | 125.5 | 32.6 |
| 0 2 2 | 3.9017 | 22.77 | 2 | 956.9 | 86.4 | 27.3 | 0.8 |
| 2 −2 0 | 3.8881 | 22.85 | 2 | 1009.2 | 95.4 | 55.6 | 3.3 |
| 0 2 −4 | 3.8855 | 22.87 | 2 | 961.4 | 86.4 | 29.8 | 0.9 |
| 2 2 −2 | 3.8802 | 22.90 | 2 | 1009.4 | 95.0 | 55.4 | 3.2 |
| 2 0 2 | 3.8711 | 22.96 | 2 | 1038.3 | 100.0 | 72.4 | 5.5 |
| 2 0 −4 | 3.8547 | 23.05 | 2 | 1039.7 | 99.4 | 73.8 | 5.7 |
| 1 0 4 | 3.4661 | 25.68 | 2 | 32.0 | 0.1 | 56.3 | 2.7 |
| 1 0 −5 | 3.4572 | 25.75 | 2 | 186.5 | 2.5 | 90.3 | 6.9 |
| 3 0 0 | 3.4529 | 25.78 | 2 | 171.1 | 2.1 | 84.0 | 5.9 |
| 3 0 −3 | 3.4441 | 25.85 | 2 | 27.7 | 0.1 | 61.9 | 3.2 |
| 1 3 −1 | 3.4215 | 26.02 | 2 | 184.5 | 2.4 | 54.3 | 2.4 |
| 1 3 −3 | 3.4141 | 26.08 | 2 | 179.2 | 2.3 | 54.5 | 2.4 |
| 3 −1 0 | 3.3823 | 26.33 | 2 | 189.5 | 2.5 | 63.9 | 3.3 |
| 3 1 −1 | 3.3801 | 26.35 | 2 | 98.3 | 0.7 | 62.3 | 3.1 |
| −3 1 2 | 3.3785 | 26.36 | 2 | 189.1 | 2.5 | 65.3 | 3.4 |
| 0 2 3 | 3.3053 | 26.95 | 2 | 191.0 | 2.4 | 28.1 | 0.6 |
| 2 0 3 | 3.2867 | 27.11 | 2 | 218.7 | 3.1 | 45.1 | 1.6 |
| 2 0 −5 | 3.2733 | 27.22 | 2 | 200.2 | 2.6 | 41.5 | 1.3 |
| 0 3 1 | 3.2242 | 27.64 | 2 | 233.3 | 3.4 | 41.7 | 1.3 |
| 0 3 −4 | 3.2127 | 27.75 | 2 | 224.3 | 3.1 | 36.8 | 1.0 |
| 1 3 −4 | 3.2093 | 27.78 | 2 | 203.3 | 2.6 | 58.7 | 2.5 |
| 3 −1 1 | 3.1873 | 27.97 | 2 | 192.1 | 2.3 | 67.9 | 3.3 |
| 3 1 0 | 3.1870 | 27.97 | 2 | 94.8 | 0.5 | 68.9 | 3.4 |
| −3 1 3 | 3.1811 | 28.03 | 2 | 200.8 | 2.5 | 74.6 | 4.0 |
| 2 2 1 | 3.1749 | 28.08 | 2 | 241.7 | 3.5 | 219.0 | 34.3 |
| 2 −2 3 | 3.1704 | 28.12 | 2 | 244.9 | 3.6 | 220.9 | 34.8 |
| −2 2 3 | 3.1701 | 28.13 | 2 | 237.7 | 3.4 | 217.1 | 33.6 |
| 2 2 −5 | 3.1571 | 28.24 | 2 | 246.0 | 3.6 | 220.8 | 34.5 |
| 2 −3 0 | 3.0464 | 29.29 | 2 | 240.4 | 3.2 | 41.5 | 1.1 |
| 2 −3 1 | 3.0458 | 29.30 | 2 | 237.7 | 3.1 | 41.3 | 1.1 |
| 2 3 −2 | 3.0420 | 29.34 | 2 | 243.7 | 3.3 | 44.3 | 1.3 |
| 2 3 −3 | 3.0387 | 29.37 | 2 | 230.9 | 2.9 | 38.2 | 1.0 |
| −1 2 4 | 2.9386 | 30.39 | 2 | 158.2 | 1.3 | 81.0 | 4.0 |
| 3 −2 1 | 2.9307 | 30.48 | 2 | 187.5 | 1.8 | 88.8 | 4.8 |
| 3 2 −1 | 2.9291 | 30.49 | 2 | 189.7 | 1.8 | 89.7 | 4.9 |
| 1 2 −6 | 2.9266 | 30.52 | 2 | 162.0 | 1.3 | 82.6 | 4.2 |
| 0 3 2 | 2.9075 | 30.73 | 2 | 253.3 | 3.2 | 49.7 | 1.5 |
| 0 3 −5 | 2.8958 | 30.85 | 2 | 255.1 | 3.2 | 50.5 | 1.5 |
| 0 4 −2 | 2.7686 | 32.31 | 2 | 1362.9 | 83.4 | 426.5 | 100.0 |
| 0 0 6 | 2.7380 | 32.68 | 2 | 1355.4 | 80.5 | 413.3 | 91.9 |
| 4 0 −2 | 2.7250 | 32.84 | 2 | 1354.0 | 79.5 | 386.5 | 79.7 |
| 0 4 1 | 2.4749 | 36.27 | 2 | 259.1 | 2.3 | 112.8 | 5.6 |
| 2 −4 1 | 2.4704 | 36.34 | 2 | 314.9 | 3.4 | 163.1 | 11.8 |
| 0 4 −5 | 2.4666 | 36.39 | 2 | 258.3 | 2.3 | 115.4 | 5.9 |
| 2 4 −3 | 2.4663 | 36.40 | 2 | 309.8 | 3.3 | 160.1 | 11.3 |
| 0 2 5 | 2.4584 | 36.52 | 2 | 232.6 | 1.9 | 105.0 | 4.8 |
| 2 0 5 | 2.4508 | 36.64 | 2 | 307.7 | 3.2 | 176.3 | 13.5 |
| 0 2 −7 | 2.4503 | 36.65 | 2 | 232.3 | 1.8 | 107.6 | 5.0 |
| −4 2 1 | 2.4469 | 36.70 | 2 | 224.8 | 1.7 | 120.1 | 6.3 |
| 4 0 1 | 2.4438 | 36.75 | 2 | 250.1 | 2.1 | 146.1 | 9.3 |
| 4 2 −3 | 2.4430 | 36.76 | 2 | 226.6 | 1.7 | 123.2 | 6.6 |
| 2 0 −7 | 2.4424 | 36.77 | 2 | 285.5 | 2.8 | 158.8 | 10.9 |
| 4 0 −5 | 2.4355 | 36.88 | 2 | 271.4 | 2.5 | 163.7 | 11.5 |
| 2 4 0 | 2.2535 | 39.98 | 2 | 844.7 | 20.1 | 100.7 | 3.8 |
| −2 4 2 | 2.2534 | 39.98 | 2 | 850.5 | 20.4 | 106.3 | 4.2 |
| 2 −4 4 | 2.2504 | 40.03 | 2 | 846.1 | 20.1 | 101.5 | 3.8 |
| 2 4 −6 | 2.2440 | 40.15 | 2 | 845.5 | 19.9 | 100.5 | 3.7 |
| 2 2 4 | 2.2434 | 40.16 | 2 | 866.9 | 20.9 | 112.6 | 4.7 |
| 2 −2 6 | 2.2388 | 40.25 | 2 | 864.3 | 20.7 | 109.6 | 4.4 |
| −2 2 6 | 2.2385 | 40.26 | 2 | 845.7 | 19.8 | 95.5 | 3.4 |
| 4 2 0 | 2.2357 | 40.31 | 2 | 885.0 | 21.7 | 108.0 | 4.3 |
| 4 −2 2 | 2.2357 | 40.31 | 2 | 883.6 | 21.6 | 107.5 | 4.2 |
| −4 2 4 | 2.2324 | 40.37 | 2 | 897.9 | 22.2 | 120.5 | 5.3 |
| 2 2 −8 | 2.2309 | 40.40 | 2 | 843.5 | 19.6 | 92.1 | 3.1 |
| 4 2 −6 | 2.2263 | 40.48 | 2 | 906.4 | 22.5 | 126.4 | 5.8 |
| 0 4 4 | 1.9509 | 46.51 | 2 | 1020.1 | 20.9 | 341.6 | 33.3 |
| 4 −4 0 | 1.9441 | 46.69 | 2 | 1012.3 | 20.4 | 311.0 | 27.4 |
| 0 4 −8 | 1.9428 | 46.72 | 2 | 1027.7 | 21.0 | 346.1 | 33.9 |
| 4 4 −4 | 1.9401 | 46.79 | 2 | 1016.6 | 20.4 | 313.7 | 27.8 |
| 4 0 4 | 1.9356 | 46.90 | 2 | 1011.1 | 20.1 | 299.6 | 25.3 |
| 4 0 −8 | 1.9273 | 47.12 | 2 | 1007.8 | 19.8 | 298.1 | 24.8 |
| 5 0 2 | 1.8752 | 48.51 | 2 | 67.1 | 0.1 | 96.1 | 2.5 |
| 3 0 −9 | 1.8724 | 48.59 | 2 | 64.5 | 0.1 | 92.5 | 2.3 |
| 5 0 −7 | 1.8682 | 48.70 | 2 | 175.5 | 0.6 | 99.7 | 2.6 |
| 2 4 3 | 1.8377 | 49.56 | 2 | 354.3 | 2.2 | 194.6 | 9.7 |
| −2 4 5 | 1.8358 | 49.62 | 2 | 342.8 | 2.0 | 183.8 | 8.6 |
| 2 −4 7 | 1.8325 | 49.71 | 2 | 346.2 | 2.1 | 192.8 | 9.5 |
| 4 4 −1 | 1.8322 | 49.72 | 2 | 256.2 | 1.1 | 118.2 | 3.6 |
| 4 −4 3 | 1.8321 | 49.73 | 2 | 258.0 | 1.1 | 119.8 | 3.7 |
| −4 4 3 | 1.8320 | 49.73 | 2 | 271.0 | 1.3 | 130.0 | 4.3 |
| 4 −1 5 | 1.8309 | 49.76 | 2 | 191.0 | 0.6 | 96.8 | 2.4 |
| 2 4 −9 | 1.8274 | 49.86 | 2 | 327.4 | 1.8 | 176.9 | 7.9 |
| 4 4 −7 | 1.8253 | 49.92 | 2 | 269.1 | 1.2 | 134.0 | 4.5 |
| 4 1 −9 | 1.8226 | 50.00 | 2 | 182.0 | 0.6 | 95.2 | 2.3 |
| 0 6 0 | 1.7513 | 52.19 | 2 | 553.3 | 4.7 | 24.9 | 0.1 |
| 2 −6 2 | 1.7493 | 52.25 | 2 | 649.8 | 6.5 | 68.2 | 1.1 |
| 2 6 −4 | 1.7471 | 52.32 | 2 | 651.0 | 6.5 | 69.2 | 1.1 |
| 0 6 −6 | 1.7469 | 52.33 | 2 | 557.1 | 4.8 | 21.6 | 0.1 |
| 0 2 8 | 1.7357 | 52.69 | 2 | 563.9 | 4.8 | 27.2 | 0.2 |
| 2 0 8 | 1.7331 | 52.78 | 2 | 690.4 | 7.2 | 87.9 | 1.8 |
| 0 2 −10 | 1.7314 | 52.83 | 2 | 569.6 | 4.9 | 25.2 | 0.1 |
| 2 0 −10 | 1.7286 | 52.93 | 2 | 703.0 | 7.4 | 100.3 | 2.3 |
| −6 2 2 | 1.7272 | 52.97 | 2 | 675.5 | 6.8 | 27.4 | 0.2 |
| 6 0 0 | 1.7264 | 53.00 | 2 | 736.5 | 8.1 | 83.5 | 1.6 |
| 6 2 −4 | 1.7251 | 53.04 | 2 | 674.3 | 6.8 | 24.6 | 0.1 |
| 6 0 −6 | 1.7220 | 53.14 | 2 | 726.6 | 7.8 | 74.5 | 1.3 |
| −2 6 1 | 1.6676 | 55.02 | 2 | 66.9 | 0.1 | 115.0 | 2.9 |
| 2 6 −1 | 1.6670 | 55.04 | 2 | 65.1 | 0.1 | 117.0 | 3.0 |
| 2 −6 5 | 1.6651 | 55.11 | 2 | 55.9 | 0.0 | 119.1 | 3.1 |
| 2 6 −7 | 1.6619 | 55.23 | 2 | 56.7 | 0.0 | 117.4 | 3.0 |
| 2 2 7 | 1.6555 | 55.46 | 2 | 36.5 | 0.0 | 111.2 | 2.6 |
| 2 −2 9 | 1.6524 | 55.57 | 2 | 34.3 | 0.0 | 114.0 | 2.8 |
| 4 4 2 | 1.5875 | 58.06 | 2 | 792.7 | 7.6 | 245.0 | 11.9 |
| 4 −4 6 | 1.5852 | 58.15 | 2 | 795.9 | 7.6 | 246.9 | 12.1 |
| −4 4 6 | 1.5851 | 58.15 | 2 | 785.6 | 7.4 | 238.7 | 11.3 |
| 4 4 −10 | 1.5786 | 58.42 | 2 | 793.9 | 7.5 | 244.3 | 11.7 |
| 2 6 2 | 1.4764 | 62.90 | 2 | 576.8 | 3.4 | 102.0 | 1.8 |
| −2 6 4 | 1.4758 | 62.92 | 2 | 566.4 | 3.2 | 90.6 | 1.4 |
| −4 6 2 | 1.4736 | 63.03 | 2 | 546.0 | 3.0 | 54.3 | 0.5 |
| 4 6 −2 | 1.4729 | 63.07 | 2 | 542.6 | 3.0 | 50.4 | 0.4 |
| 4 −6 4 | 1.4728 | 63.07 | 2 | 540.8 | 2.9 | 47.0 | 0.4 |
| 2 −6 8 | 1.4724 | 63.09 | 2 | 580.7 | 3.4 | 101.4 | 1.8 |
| 2 4 6 | 1.4712 | 63.15 | 2 | 582.3 | 3.4 | 98.7 | 1.7 |
| −2 4 8 | 1.4693 | 63.24 | 2 | 596.8 | 3.6 | 113.9 | 2.3 |
| 2 6 −10 | 1.4693 | 63.24 | 2 | 572.2 | 3.3 | 91.9 | 1.5 |
| 4 6 −8 | 1.4684 | 63.28 | 2 | 554.9 | 3.1 | 61.1 | 0.7 |
| 2 −4 10 | 1.4668 | 63.36 | 2 | 588.6 | 3.5 | 100.4 | 1.8 |
| 4 2 6 | 1.4662 | 63.39 | 2 | 543.6 | 2.9 | 35.4 | 0.2 |
| 6 −4 2 | 1.4654 | 63.43 | 2 | 625.8 | 3.9 | 102.7 | 1.8 |
| 6 4 −2 | 1.4645 | 63.47 | 2 | 624.9 | 3.9 | 100.2 | 1.7 |
| 4 −2 8 | 1.4645 | 63.47 | 2 | 546.2 | 3.0 | 36.5 | 0.2 |
| −6 4 4 | 1.4644 | 63.47 | 2 | 622.8 | 3.9 | 100.2 | 1.7 |
| 2 4 −12 | 1.4633 | 63.53 | 2 | 598.8 | 3.6 | 110.9 | 2.1 |
| 6 2 2 | 1.4631 | 63.54 | 2 | 609.9 | 3.7 | 77.7 | 1.0 |
| 6 −2 4 | 1.4626 | 63.56 | 2 | 608.4 | 3.7 | 76.5 | 1.0 |
| −4 2 10 | 1.4617 | 63.60 | 2 | 566.4 | 3.2 | 60.0 | 0.6 |
| 6 4 −8 | 1.4601 | 63.68 | 2 | 618.5 | 3.8 | 92.8 | 1.5 |
| −6 2 8 | 1.4590 | 63.74 | 2 | 589.0 | 3.4 | 56.7 | 0.6 |
| 4 2 −12 | 1.4583 | 63.77 | 2 | 573.3 | 3.2 | 64.9 | 0.7 |
| 6 2 −10 | 1.4560 | 63.88 | 2 | 585.1 | 3.4 | 50.9 | 0.4 |
| 0 8 −4 | 1.3843 | 67.62 | 2 | 682.3 | 4.0 | 284.1 | 12.8 |
| 0 0 12 | 1.3690 | 68.48 | 2 | 691.8 | 4.0 | 268.2 | 11.2 |
| 8 0 −4 | 1.3625 | 68.86 | 2 | 742.3 | 4.6 | 240.6 | 9.0 |

### Limits

As a test, six supercells were drawn from the harmonic phonons' own distribution of displacements, with zero-point motion. This is the rms force that the harmonic constants miss in them, as a share of the whole, at the first of 100, 300 and 600 K where it passes 40%. A large share need not shift an element's mean frequency much.

| T (K) | All atoms of ordering F3-358 | Cl | Ca | Sr | Cs | Eu | Hg | Pb |
| --- | --- | --- | --- | --- | --- | --- | --- | --- |
| 100 | 29% | 28% | 19% | 19% | 44% | 22% | 33% | 27% |
| 300 | 58% | 58% | 31% | 32% | 70% | 31% | 63% | 50% |

Texture, absorption, anomalous scattering and diffuse scattering are left out. The peaks' angles have no error bar, since the learned potential's relaxed structure is too far from DFT's for their lines to be compared. No thermal factors or expansion could be calculated for ordering F3-32, since too many of its interpolated phonons in the learned potential are imaginary. Each ordering is periodic, so lines that come only from its order would be weaker, broader or absent in a disordered sample. The neutron pattern is the nuclei's alone, with no magnetic lines. Neutrons are strongly absorbed by natural Eu and Hg, and that absorption is left out. For these phonons DFT's structure of ordering F3-358 was relaxed afresh in the learned potential, which changed it by −0.2% in volume and up to 0.40 Å in an atom's place. Only the thermal motion and expansion come from the result, which can differ from the search's structure too. With the force constants interpolated between the supercell's own wave vectors, ordering F3-358 has imaginary modes down to 1.02i THz, which are left out of any sum that meets them. At q = (1/2, 1/2, 0) in the conventional cell's reciprocal axes, interpolation gives 1.02i THz, and a supercell that holds that wave vector gives 1.02i THz. So the structure may distort when cold, and values that hang on the lowest modes are unsure. In ordering F3-358 58% of the rms force at 300 K isn't harmonic, so its values at that temperature and above are rough. For Cs in ordering F3-358 44% of the rms force isn't harmonic at 100 K, so that element's motion is rough from there. No separate long-range electric term is added to the phonons, so the splitting of longitudinal from transverse optical modes is missing at Γ and rough near it.

## Local structure and the atoms' vibrations of polymorph F3

The phonons here are calculated in the learned interatomic potential that was used for the structure search.

Total scattering and X-ray absorption fine structure see distances between atoms, blurred by vibration. Neighbours tend to move together, so the blur is less than their separate motions would give. For two atoms joined by the unit vector d, the mean square relative displacement is σ² = d·U₁·d + d·U₂·d − 2⟨(d·u₁)(d·u₂)⟩, where U is an atom's own mean square displacement and the last term is summed over all the phonons with their phases.

Polymorph F3 is an ensemble of orderings, and the values are those of ordering F3-358 (P1, 60 atoms) alone. It stands for 18% of the weight at 300 K, which is its own and that of any other orderings that weren't calculated and are assigned to it. It is periodic, so disorder among the sites isn't included.

### Ordering F3-358

The phonons are the learned potential's, from a supercell of 300 atoms and a mesh of 8×8×4 wave vectors. Distances are those of its static structure, with no thermal expansion.

#### Near contacts

Each row is a set of contacts that symmetry makes equal, in the first shell of its two elements. Two elements are listed if their shortest distance is within 1.25 times the larger of their nearest-neighbour distances. A shell ends at the widest gap in their distances that begins within 1.35 times the shortest. σ² is in Å². The last column is the share of the two atoms' separate motion at 300 K that their moving together removes.

| Pair | Length (Å) | In the primitive cell | σ² at 20 K | σ² at 100 K | σ² at 200 K | σ² at 300 K | σ² at 450 K | σ² at 600 K | Correlation |
| --- | --- | --- | --- | --- | --- | --- | --- | --- | --- |
| Ca–Cl | 2.665 | 1 | 0.0036 | 0.0039 | 0.0054 | 0.0072 | 0.0103 | 0.0134 | 81% |
| Ca–Cl | 2.681 | 1 | 0.0037 | 0.0042 | 0.0058 | 0.0079 | 0.0112 | 0.0147 | 78% |
| Ca–Cl | 2.689 | 1 | 0.0038 | 0.0042 | 0.0059 | 0.0080 | 0.0114 | 0.0149 | 76% |
| Ca–Cl | 2.689 | 1 | 0.0038 | 0.0043 | 0.0060 | 0.0082 | 0.0117 | 0.0153 | 76% |
| Ca–Cl | 2.703 | 1 | 0.0039 | 0.0044 | 0.0063 | 0.0086 | 0.0123 | 0.0161 | 75% |
| Ca–Cl | 2.710 | 1 | 0.0039 | 0.0045 | 0.0064 | 0.0088 | 0.0126 | 0.0166 | 73% |
| Ca–Cl | 2.724 | 1 | 0.0039 | 0.0046 | 0.0066 | 0.0091 | 0.0130 | 0.0171 | 73% |
| Ca–Cl | 2.725 | 1 | 0.0042 | 0.0049 | 0.0071 | 0.0098 | 0.0142 | 0.0187 | 72% |
| Ca–Cl | 2.730 | 1 | 0.0043 | 0.0050 | 0.0073 | 0.0101 | 0.0146 | 0.0192 | 72% |
| Ca–Cl | 2.737 | 1 | 0.0041 | 0.0048 | 0.0069 | 0.0095 | 0.0137 | 0.0180 | 73% |
| Ca–Cl | 2.746 | 1 | 0.0041 | 0.0048 | 0.0070 | 0.0097 | 0.0140 | 0.0184 | 73% |
| Ca–Cl | 2.751 | 1 | 0.0042 | 0.0050 | 0.0073 | 0.0101 | 0.0146 | 0.0191 | 72% |
| Sr–Cl | 2.791 | 1 | 0.0031 | 0.0036 | 0.0052 | 0.0071 | 0.0103 | 0.0135 | 82% |
| Sr–Cl | 2.800 | 1 | 0.0030 | 0.0035 | 0.0051 | 0.0070 | 0.0101 | 0.0133 | 80% |
| Sr–Cl | 2.810 | 1 | 0.0031 | 0.0036 | 0.0053 | 0.0073 | 0.0105 | 0.0138 | 80% |
| Sr–Cl | 2.810 | 1 | 0.0031 | 0.0036 | 0.0052 | 0.0072 | 0.0104 | 0.0137 | 79% |
| Sr–Cl | 2.822 | 1 | 0.0031 | 0.0037 | 0.0054 | 0.0075 | 0.0108 | 0.0142 | 79% |
| Sr–Cl | 2.829 | 1 | 0.0033 | 0.0040 | 0.0061 | 0.0085 | 0.0123 | 0.0161 | 77% |
| Sr–Cl | 2.831 | 1 | 0.0033 | 0.0039 | 0.0058 | 0.0080 | 0.0116 | 0.0153 | 80% |
| Sr–Cl | 2.838 | 1 | 0.0034 | 0.0041 | 0.0061 | 0.0085 | 0.0123 | 0.0162 | 78% |
| Sr–Cl | 2.838 | 1 | 0.0033 | 0.0040 | 0.0059 | 0.0082 | 0.0119 | 0.0157 | 80% |
| Sr–Cl | 2.838 | 1 | 0.0034 | 0.0041 | 0.0063 | 0.0088 | 0.0127 | 0.0168 | 76% |
| Sr–Cl | 2.860 | 1 | 0.0035 | 0.0044 | 0.0067 | 0.0093 | 0.0136 | 0.0179 | 76% |
| Sr–Cl | 2.991 | 1 | 0.0040 | 0.0063 | 0.0107 | 0.0154 | 0.0226 | 0.0299 | 57% |
| Cs–Cl | 3.333 | 1 | 0.0049 | 0.0074 | 0.0128 | 0.0186 | 0.0274 | 0.0364 | 72% |
| Cs–Cl | 3.391 | 1 | 0.0054 | 0.0088 | 0.0156 | 0.0229 | 0.0339 | 0.0450 | 66% |
| Cs–Cl | 3.413 | 1 | 0.0058 | 0.0098 | 0.0176 | 0.0258 | 0.0384 | 0.0510 | 69% |
| Cs–Cl | 3.431 | 1 | 0.0059 | 0.0102 | 0.0183 | 0.0269 | 0.0399 | 0.0530 | 69% |
| Cs–Cl | 3.437 | 1 | 0.0060 | 0.0104 | 0.0188 | 0.0276 | 0.0411 | 0.0545 | 63% |
| Cs–Cl | 3.452 | 1 | 0.0062 | 0.0109 | 0.0198 | 0.0291 | 0.0433 | 0.0575 | 65% |
| Cs–Cl | 3.478 | 1 | 0.0066 | 0.0125 | 0.0229 | 0.0338 | 0.0503 | 0.0668 | 56% |
| Cs–Cl | 3.483 | 1 | 0.0068 | 0.0129 | 0.0237 | 0.0349 | 0.0520 | 0.0691 | 61% |
| Cs–Cl | 3.484 | 1 | 0.0068 | 0.0130 | 0.0239 | 0.0353 | 0.0526 | 0.0699 | 58% |
| Cs–Cl | 3.488 | 1 | 0.0069 | 0.0132 | 0.0243 | 0.0358 | 0.0533 | 0.0709 | 63% |
| Cs–Cl | 3.497 | 1 | 0.0070 | 0.0134 | 0.0248 | 0.0366 | 0.0545 | 0.0725 | 62% |
| Cs–Cl | 3.498 | 1 | 0.0072 | 0.0144 | 0.0267 | 0.0395 | 0.0589 | 0.0783 | 58% |
| Cs–Cl | 3.498 | 1 | 0.0069 | 0.0132 | 0.0244 | 0.0359 | 0.0535 | 0.0712 | 56% |
| Cs–Cl | 3.502 | 1 | 0.0073 | 0.0146 | 0.0271 | 0.0401 | 0.0597 | 0.0794 | 64% |
| Cs–Cl | 3.504 | 1 | 0.0071 | 0.0138 | 0.0255 | 0.0377 | 0.0562 | 0.0747 | 59% |
| Cs–Cl | 3.509 | 1 | 0.0069 | 0.0138 | 0.0254 | 0.0376 | 0.0560 | 0.0744 | 61% |
| Cs–Cl | 3.509 | 1 | 0.0070 | 0.0135 | 0.0250 | 0.0368 | 0.0549 | 0.0730 | 61% |
| Cs–Cl | 3.516 | 1 | 0.0073 | 0.0149 | 0.0277 | 0.0410 | 0.0611 | 0.0812 | 51% |
| Cs–Cl | 3.522 | 1 | 0.0076 | 0.0159 | 0.0296 | 0.0439 | 0.0654 | 0.0870 | 54% |
| Cs–Cl | 3.525 | 1 | 0.0076 | 0.0157 | 0.0294 | 0.0435 | 0.0648 | 0.0863 | 57% |
| Cs–Cl | 3.527 | 1 | 0.0077 | 0.0159 | 0.0297 | 0.0440 | 0.0656 | 0.0872 | 60% |
| Cs–Cl | 3.529 | 1 | 0.0074 | 0.0150 | 0.0279 | 0.0412 | 0.0614 | 0.0817 | 57% |
| Cs–Cl | 3.534 | 1 | 0.0075 | 0.0155 | 0.0289 | 0.0427 | 0.0637 | 0.0848 | 50% |
| Cs–Cl | 3.539 | 1 | 0.0076 | 0.0154 | 0.0288 | 0.0426 | 0.0635 | 0.0845 | 54% |
| Cs–Cl | 3.556 | 1 | 0.0077 | 0.0161 | 0.0302 | 0.0447 | 0.0666 | 0.0886 | 57% |
| Cs–Cl | 3.556 | 1 | 0.0072 | 0.0144 | 0.0268 | 0.0395 | 0.0589 | 0.0783 | 51% |
| Cs–Cl | 3.559 | 1 | 0.0079 | 0.0171 | 0.0321 | 0.0475 | 0.0709 | 0.0944 | 45% |
| Cs–Cl | 3.564 | 1 | 0.0072 | 0.0150 | 0.0279 | 0.0412 | 0.0614 | 0.0817 | 56% |
| Cs–Cl | 3.566 | 1 | 0.0084 | 0.0182 | 0.0343 | 0.0508 | 0.0758 | 0.1009 | 62% |
| Cs–Cl | 3.573 | 1 | 0.0084 | 0.0186 | 0.0351 | 0.0521 | 0.0777 | 0.1034 | 49% |
| Cs–Cl | 3.575 | 1 | 0.0078 | 0.0169 | 0.0317 | 0.0469 | 0.0700 | 0.0932 | 54% |
| Cs–Cl | 3.577 | 1 | 0.0084 | 0.0185 | 0.0349 | 0.0518 | 0.0772 | 0.1028 | 51% |
| Cs–Cl | 3.584 | 1 | 0.0084 | 0.0186 | 0.0350 | 0.0519 | 0.0775 | 0.1031 | 48% |
| Cs–Cl | 3.597 | 1 | 0.0074 | 0.0155 | 0.0289 | 0.0428 | 0.0638 | 0.0849 | 45% |
| Cs–Cl | 3.598 | 1 | 0.0088 | 0.0207 | 0.0392 | 0.0582 | 0.0870 | 0.1158 | 40% |
| Cs–Cl | 3.601 | 1 | 0.0074 | 0.0156 | 0.0291 | 0.0431 | 0.0642 | 0.0854 | 40% |
| Cs–Cl | 3.601 | 1 | 0.0091 | 0.0214 | 0.0407 | 0.0604 | 0.0902 | 0.1201 | 48% |
| Cs–Cl | 3.602 | 1 | 0.0092 | 0.0215 | 0.0408 | 0.0606 | 0.0905 | 0.1205 | 44% |
| Cs–Cl | 3.605 | 1 | 0.0092 | 0.0213 | 0.0404 | 0.0600 | 0.0897 | 0.1194 | 54% |
| Cs–Cl | 3.608 | 1 | 0.0079 | 0.0170 | 0.0319 | 0.0473 | 0.0705 | 0.0938 | 46% |
| Cs–Cl | 3.612 | 1 | 0.0080 | 0.0175 | 0.0329 | 0.0488 | 0.0727 | 0.0968 | 38% |
| Cs–Cl | 3.619 | 1 | 0.0084 | 0.0188 | 0.0355 | 0.0526 | 0.0785 | 0.1045 | 41% |
| Cs–Cl | 3.623 | 1 | 0.0086 | 0.0198 | 0.0376 | 0.0558 | 0.0832 | 0.1108 | 40% |
| Cs–Cl | 3.625 | 1 | 0.0078 | 0.0168 | 0.0316 | 0.0468 | 0.0698 | 0.0929 | 41% |
| Cs–Cl | 3.628 | 1 | 0.0077 | 0.0166 | 0.0311 | 0.0461 | 0.0688 | 0.0915 | 37% |
| Cs–Cl | 3.633 | 1 | 0.0095 | 0.0232 | 0.0443 | 0.0658 | 0.0984 | 0.1310 | 38% |
| Cs–Cl | 3.634 | 1 | 0.0080 | 0.0177 | 0.0333 | 0.0494 | 0.0737 | 0.0981 | 40% |
| Cs–Cl | 3.638 | 1 | 0.0099 | 0.0254 | 0.0487 | 0.0724 | 0.1082 | 0.1441 | 50% |
| Cs–Cl | 3.639 | 1 | 0.0082 | 0.0186 | 0.0352 | 0.0522 | 0.0779 | 0.1037 | 42% |
| Cs–Cl | 3.639 | 1 | 0.0084 | 0.0188 | 0.0355 | 0.0527 | 0.0786 | 0.1047 | 32% |
| Cs–Cl | 3.643 | 1 | 0.0083 | 0.0189 | 0.0357 | 0.0530 | 0.0791 | 0.1053 | 34% |
| Cs–Cl | 3.646 | 1 | 0.0120 | 0.0342 | 0.0662 | 0.0987 | 0.1476 | 0.1966 | 37% |
| Cs–Cl | 3.648 | 1 | 0.0083 | 0.0186 | 0.0351 | 0.0521 | 0.0777 | 0.1034 | 39% |
| Cs–Cl | 3.649 | 1 | 0.0080 | 0.0177 | 0.0332 | 0.0492 | 0.0734 | 0.0977 | 37% |
| Cs–Cl | 3.650 | 1 | 0.0078 | 0.0173 | 0.0325 | 0.0482 | 0.0719 | 0.0957 | 37% |
| Cs–Cl | 3.652 | 1 | 0.0079 | 0.0177 | 0.0333 | 0.0494 | 0.0737 | 0.0980 | 37% |
| Cs–Cl | 3.656 | 1 | 0.0109 | 0.0286 | 0.0552 | 0.0821 | 0.1228 | 0.1635 | 37% |
| Cs–Cl | 3.659 | 1 | 0.0080 | 0.0181 | 0.0342 | 0.0507 | 0.0757 | 0.1007 | 38% |
| Cs–Cl | 3.662 | 1 | 0.0108 | 0.0285 | 0.0549 | 0.0817 | 0.1221 | 0.1627 | 36% |
| Cs–Cl | 3.670 | 1 | 0.0084 | 0.0197 | 0.0373 | 0.0553 | 0.0825 | 0.1098 | 34% |
| Cs–Cl | 3.673 | 1 | 0.0092 | 0.0219 | 0.0417 | 0.0619 | 0.0925 | 0.1232 | 29% |
| Cs–Cl | 3.680 | 1 | 0.0089 | 0.0209 | 0.0396 | 0.0588 | 0.0879 | 0.1169 | 36% |
| Cs–Cl | 3.688 | 1 | 0.0124 | 0.0356 | 0.0691 | 0.1031 | 0.1542 | 0.2054 | 38% |
| Cs–Cl | 3.692 | 1 | 0.0094 | 0.0227 | 0.0432 | 0.0642 | 0.0959 | 0.1277 | 36% |
| Cs–Cl | 3.692 | 1 | 0.0090 | 0.0217 | 0.0414 | 0.0615 | 0.0918 | 0.1222 | 30% |
| Cs–Cl | 3.705 | 1 | 0.0094 | 0.0235 | 0.0450 | 0.0668 | 0.0999 | 0.1330 | 25% |
| Cs–Cl | 3.705 | 1 | 0.0090 | 0.0216 | 0.0412 | 0.0612 | 0.0913 | 0.1216 | 25% |
| Cs–Cl | 3.705 | 1 | 0.0103 | 0.0262 | 0.0502 | 0.0747 | 0.1117 | 0.1487 | 25% |
| Cs–Cl | 3.706 | 1 | 0.0097 | 0.0243 | 0.0465 | 0.0692 | 0.1034 | 0.1377 | 20% |
| Cs–Cl | 3.706 | 1 | 0.0094 | 0.0232 | 0.0444 | 0.0660 | 0.0985 | 0.1312 | 25% |
| Cs–Cl | 3.707 | 1 | 0.0096 | 0.0239 | 0.0457 | 0.0680 | 0.1016 | 0.1352 | 22% |
| Cs–Cl | 3.715 | 1 | 0.0102 | 0.0260 | 0.0499 | 0.0743 | 0.1111 | 0.1479 | 22% |
| Cs–Cl | 3.715 | 1 | 0.0107 | 0.0288 | 0.0554 | 0.0825 | 0.1233 | 0.1643 | 27% |
| Cs–Cl | 3.715 | 1 | 0.0104 | 0.0267 | 0.0513 | 0.0763 | 0.1141 | 0.1520 | 19% |
| Cs–Cl | 3.716 | 1 | 0.0114 | 0.0317 | 0.0613 | 0.0914 | 0.1367 | 0.1820 | 16% |
| Cs–Cl | 3.719 | 1 | 0.0097 | 0.0250 | 0.0478 | 0.0711 | 0.1063 | 0.1415 | 25% |
| Cs–Cl | 3.730 | 1 | 0.0121 | 0.0347 | 0.0674 | 0.1004 | 0.1502 | 0.2001 | 26% |
| Cs–Cl | 3.733 | 1 | 0.0091 | 0.0222 | 0.0423 | 0.0629 | 0.0939 | 0.1251 | 25% |
| Cs–Cl | 3.733 | 1 | 0.0122 | 0.0343 | 0.0666 | 0.0992 | 0.1485 | 0.1978 | 14% |
| Cs–Cl | 3.741 | 1 | 0.0097 | 0.0244 | 0.0466 | 0.0693 | 0.1036 | 0.1380 | 21% |
| Cs–Cl | 3.744 | 1 | 0.0111 | 0.0303 | 0.0586 | 0.0873 | 0.1305 | 0.1738 | 28% |
| Cs–Cl | 3.748 | 1 | 0.0094 | 0.0240 | 0.0459 | 0.0682 | 0.1019 | 0.1357 | 22% |
| Cs–Cl | 3.752 | 1 | 0.0116 | 0.0329 | 0.0637 | 0.0950 | 0.1421 | 0.1892 | 15% |
| Cs–Cl | 3.762 | 1 | 0.0118 | 0.0335 | 0.0648 | 0.0966 | 0.1446 | 0.1926 | 27% |
| Cs–Cl | 3.764 | 1 | 0.0100 | 0.0267 | 0.0514 | 0.0764 | 0.1143 | 0.1522 | 21% |
| Cs–Cl | 3.770 | 1 | 0.0099 | 0.0265 | 0.0509 | 0.0757 | 0.1131 | 0.1506 | 14% |
| Cs–Cl | 3.776 | 1 | 0.0115 | 0.0329 | 0.0636 | 0.0948 | 0.1418 | 0.1889 | 14% |
| Cs–Cl | 3.777 | 1 | 0.0120 | 0.0350 | 0.0679 | 0.1012 | 0.1514 | 0.2016 | 7% |
| Cs–Cl | 3.778 | 1 | 0.0110 | 0.0304 | 0.0586 | 0.0873 | 0.1305 | 0.1739 | 16% |
| Cs–Cl | 3.778 | 1 | 0.0117 | 0.0327 | 0.0632 | 0.0943 | 0.1410 | 0.1878 | 10% |
| Cs–Cl | 3.782 | 1 | 0.0113 | 0.0314 | 0.0606 | 0.0904 | 0.1352 | 0.1800 | 12% |
| Cs–Cl | 3.787 | 1 | 0.0135 | 0.0414 | 0.0806 | 0.1203 | 0.1801 | 0.2399 | 12% |
| Cs–Cl | 3.791 | 1 | 0.0107 | 0.0291 | 0.0561 | 0.0836 | 0.1250 | 0.1665 | 18% |
| Cs–Cl | 3.798 | 1 | 0.0133 | 0.0396 | 0.0771 | 0.1151 | 0.1722 | 0.2294 | 5% |
| Cs–Cl | 3.800 | 1 | 0.0133 | 0.0396 | 0.0770 | 0.1149 | 0.1720 | 0.2291 | 6% |
| Cs–Cl | 3.806 | 1 | 0.0125 | 0.0376 | 0.0732 | 0.1091 | 0.1633 | 0.2176 | −1% |
| Cs–Cl | 3.809 | 1 | 0.0122 | 0.0352 | 0.0683 | 0.1018 | 0.1524 | 0.2030 | 5% |
| Cs–Cl | 3.810 | 1 | 0.0119 | 0.0338 | 0.0654 | 0.0975 | 0.1459 | 0.1944 | 4% |
| Cs–Cl | 3.813 | 1 | 0.0135 | 0.0431 | 0.0842 | 0.1257 | 0.1881 | 0.2506 | 9% |
| Cs–Cl | 3.823 | 1 | 0.0115 | 0.0329 | 0.0636 | 0.0948 | 0.1419 | 0.1889 | 14% |
| Cs–Cl | 3.856 | 1 | 0.0142 | 0.0455 | 0.0890 | 0.1329 | 0.1989 | 0.2650 | −3% |
| Cs–Cl | 3.865 | 1 | 0.0128 | 0.0374 | 0.0727 | 0.1085 | 0.1624 | 0.2163 | −3% |
| Cs–Cl | 3.878 | 1 | 0.0152 | 0.0490 | 0.0958 | 0.1431 | 0.2143 | 0.2856 | −2% |
| Cs–Cl | 3.884 | 1 | 0.0150 | 0.0478 | 0.0936 | 0.1397 | 0.2092 | 0.2788 | −4% |
| Cs–Cl | 3.934 | 1 | 0.0142 | 0.0456 | 0.0892 | 0.1331 | 0.1993 | 0.2655 | −7% |
| Cs–Cl | 3.951 | 1 | 0.0173 | 0.0590 | 0.1158 | 0.1731 | 0.2593 | 0.3455 | −14% |
| Cs–Cl | 3.962 | 1 | 0.0163 | 0.0557 | 0.1093 | 0.1634 | 0.2447 | 0.3261 | −13% |
| Cs–Cl | 3.986 | 1 | 0.0160 | 0.0540 | 0.1060 | 0.1583 | 0.2371 | 0.3159 | −15% |
| Cs–Cl | 4.054 | 1 | 0.0152 | 0.0520 | 0.1020 | 0.1524 | 0.2282 | 0.3041 | −20% |
| Cs–Cl | 4.069 | 1 | 0.0144 | 0.0456 | 0.0891 | 0.1330 | 0.1991 | 0.2653 | −11% |
| Cs–Cl | 4.157 | 1 | 0.0208 | 0.0771 | 0.1521 | 0.2275 | 0.3408 | 0.4543 | −30% |
| Cs–Cl | 4.195 | 1 | 0.0142 | 0.0456 | 0.0891 | 0.1331 | 0.1992 | 0.2654 | −17% |
| Cs–Cl | 4.217 | 1 | 0.0140 | 0.0448 | 0.0874 | 0.1305 | 0.1954 | 0.2604 | −21% |
| Cs–Cl | 4.260 | 1 | 0.0161 | 0.0542 | 0.1064 | 0.1589 | 0.2380 | 0.3171 | −23% |
| Cs–Cl | 4.266 | 1 | 0.0173 | 0.0595 | 0.1168 | 0.1747 | 0.2616 | 0.3486 | −29% |
| Cs–Cl | 4.313 | 1 | 0.0126 | 0.0391 | 0.0761 | 0.1136 | 0.1700 | 0.2265 | −13% |
| Cs–Cl | 4.315 | 1 | 0.0260 | 0.1021 | 0.2021 | 0.3025 | 0.4534 | 0.6043 | −42% |
| Cs–Cl | 4.315 | 1 | 0.0143 | 0.0476 | 0.0931 | 0.1390 | 0.2081 | 0.2773 | −13% |
| Cs–Cl | 4.324 | 1 | 0.0146 | 0.0478 | 0.0934 | 0.1395 | 0.2088 | 0.2783 | −15% |
| Cs–Cl | 4.325 | 1 | 0.0112 | 0.0327 | 0.0633 | 0.0944 | 0.1412 | 0.1880 | −2% |
| Cs–Cl | 4.358 | 1 | 0.0150 | 0.0500 | 0.0978 | 0.1461 | 0.2188 | 0.2915 | −13% |
| Eu–Cl | 2.799 | 1 | 0.0029 | 0.0034 | 0.0050 | 0.0070 | 0.0102 | 0.0134 | 81% |
| Eu–Cl | 2.810 | 1 | 0.0030 | 0.0036 | 0.0054 | 0.0076 | 0.0110 | 0.0145 | 81% |
| Eu–Cl | 2.815 | 1 | 0.0029 | 0.0035 | 0.0053 | 0.0075 | 0.0108 | 0.0142 | 81% |
| Eu–Cl | 2.815 | 1 | 0.0030 | 0.0038 | 0.0058 | 0.0081 | 0.0118 | 0.0155 | 77% |
| Eu–Cl | 2.819 | 1 | 0.0030 | 0.0036 | 0.0055 | 0.0077 | 0.0112 | 0.0147 | 79% |
| Eu–Cl | 2.820 | 1 | 0.0031 | 0.0038 | 0.0059 | 0.0083 | 0.0121 | 0.0159 | 76% |
| Eu–Cl | 2.822 | 1 | 0.0030 | 0.0037 | 0.0056 | 0.0078 | 0.0113 | 0.0149 | 80% |
| Eu–Cl | 2.824 | 1 | 0.0030 | 0.0036 | 0.0055 | 0.0077 | 0.0112 | 0.0147 | 79% |
| Eu–Cl | 2.832 | 1 | 0.0031 | 0.0038 | 0.0057 | 0.0081 | 0.0117 | 0.0154 | 81% |
| Eu–Cl | 2.836 | 1 | 0.0030 | 0.0039 | 0.0060 | 0.0084 | 0.0122 | 0.0161 | 75% |
| Eu–Cl | 2.872 | 1 | 0.0033 | 0.0043 | 0.0068 | 0.0096 | 0.0140 | 0.0185 | 74% |
| Eu–Cl | 2.902 | 1 | 0.0035 | 0.0047 | 0.0075 | 0.0108 | 0.0158 | 0.0208 | 71% |
| Hg–Cl | 2.388 | 1 | 0.0022 | 0.0027 | 0.0038 | 0.0053 | 0.0075 | 0.0099 | 87% |
| Hg–Cl | 2.408 | 1 | 0.0023 | 0.0029 | 0.0043 | 0.0059 | 0.0085 | 0.0112 | 83% |
| Hg–Cl | 2.409 | 1 | 0.0023 | 0.0029 | 0.0043 | 0.0059 | 0.0085 | 0.0111 | 85% |
| Hg–Cl | 2.437 | 1 | 0.0025 | 0.0032 | 0.0049 | 0.0068 | 0.0098 | 0.0130 | 82% |
| Hg–Cl | 2.455 | 1 | 0.0026 | 0.0036 | 0.0056 | 0.0079 | 0.0115 | 0.0151 | 76% |
| Hg–Cl | 2.458 | 1 | 0.0026 | 0.0036 | 0.0056 | 0.0079 | 0.0114 | 0.0151 | 78% |
| Hg–Cl | 2.480 | 1 | 0.0034 | 0.0065 | 0.0113 | 0.0165 | 0.0244 | 0.0323 | 64% |
| Hg–Cl | 2.482 | 1 | 0.0033 | 0.0065 | 0.0113 | 0.0165 | 0.0244 | 0.0323 | 57% |
| Hg–Cl | 2.624 | 1 | 0.0031 | 0.0045 | 0.0072 | 0.0103 | 0.0151 | 0.0200 | 77% |
| Hg–Cl | 2.668 | 1 | 0.0033 | 0.0052 | 0.0087 | 0.0125 | 0.0183 | 0.0243 | 69% |
| Hg–Cl | 2.691 | 1 | 0.0035 | 0.0059 | 0.0100 | 0.0145 | 0.0214 | 0.0284 | 62% |
| Hg–Cl | 2.699 | 1 | 0.0049 | 0.0113 | 0.0208 | 0.0307 | 0.0456 | 0.0607 | 46% |
| Hg–Cl | 2.703 | 1 | 0.0035 | 0.0057 | 0.0098 | 0.0141 | 0.0209 | 0.0276 | 63% |
| Hg–Cl | 2.710 | 1 | 0.0053 | 0.0127 | 0.0236 | 0.0348 | 0.0519 | 0.0690 | 41% |
| Hg–Cl | 2.711 | 1 | 0.0038 | 0.0066 | 0.0115 | 0.0167 | 0.0247 | 0.0328 | 57% |
| Hg–Cl | 2.716 | 1 | 0.0037 | 0.0062 | 0.0107 | 0.0156 | 0.0230 | 0.0305 | 59% |
| Hg–Cl | 2.790 | 1 | 0.0044 | 0.0085 | 0.0153 | 0.0224 | 0.0332 | 0.0440 | 49% |
| Hg–Cl | 2.815 | 1 | 0.0047 | 0.0096 | 0.0174 | 0.0256 | 0.0380 | 0.0505 | 42% |
| Hg–Cl | 2.853 | 1 | 0.0058 | 0.0155 | 0.0293 | 0.0435 | 0.0649 | 0.0863 | 24% |
| Hg–Cl | 2.899 | 1 | 0.0049 | 0.0109 | 0.0200 | 0.0295 | 0.0440 | 0.0584 | 34% |
| Hg–Cl | 2.952 | 1 | 0.0052 | 0.0124 | 0.0231 | 0.0341 | 0.0508 | 0.0676 | 27% |
| Hg–Cl | 2.961 | 1 | 0.0070 | 0.0213 | 0.0408 | 0.0608 | 0.0908 | 0.1209 | −1% |
| Hg–Cl | 3.024 | 1 | 0.0049 | 0.0118 | 0.0219 | 0.0323 | 0.0481 | 0.0640 | 31% |
| Hg–Cl | 3.092 | 1 | 0.0049 | 0.0117 | 0.0218 | 0.0322 | 0.0479 | 0.0637 | 30% |
| Pb–Cl | 2.701 | 1 | 0.0028 | 0.0035 | 0.0054 | 0.0076 | 0.0110 | 0.0145 | 81% |
| Pb–Cl | 2.777 | 1 | 0.0032 | 0.0042 | 0.0066 | 0.0094 | 0.0138 | 0.0182 | 78% |
| Pb–Cl | 2.796 | 1 | 0.0032 | 0.0044 | 0.0071 | 0.0101 | 0.0148 | 0.0195 | 71% |
| Pb–Cl | 2.808 | 1 | 0.0033 | 0.0045 | 0.0073 | 0.0105 | 0.0153 | 0.0203 | 72% |
| Pb–Cl | 2.821 | 1 | 0.0044 | 0.0086 | 0.0155 | 0.0228 | 0.0338 | 0.0449 | 59% |
| Pb–Cl | 2.823 | 1 | 0.0034 | 0.0048 | 0.0078 | 0.0112 | 0.0164 | 0.0217 | 73% |
| Pb–Cl | 2.845 | 1 | 0.0046 | 0.0095 | 0.0173 | 0.0253 | 0.0377 | 0.0500 | 56% |
| Pb–Cl | 2.856 | 1 | 0.0034 | 0.0048 | 0.0078 | 0.0112 | 0.0165 | 0.0218 | 69% |
| Pb–Cl | 2.861 | 1 | 0.0036 | 0.0052 | 0.0087 | 0.0125 | 0.0184 | 0.0244 | 71% |
| Pb–Cl | 2.862 | 1 | 0.0035 | 0.0051 | 0.0084 | 0.0121 | 0.0178 | 0.0235 | 67% |
| Pb–Cl | 2.865 | 1 | 0.0033 | 0.0048 | 0.0079 | 0.0113 | 0.0166 | 0.0220 | 71% |
| Pb–Cl | 3.106 | 1 | 0.0040 | 0.0075 | 0.0134 | 0.0196 | 0.0290 | 0.0385 | 49% |

Where a shell is narrow, a measurement sees its thermal σ² and the static variance of its lengths added together. By kind, and split at any gap of over 0.2 Å, these are:

| Pair | Contacts in the primitive cell | Mean length (Å) | Static variance (Å²) | Thermal σ² at 20 K (Å²) | At 300 K | Range of lengths (Å) | Range of σ² at 300 K |
| --- | --- | --- | --- | --- | --- | --- | --- |
| Ca–Cl | 12 | 2.713 | 0.0007 | 0.0040 | 0.0089 | 2.665 to 2.751 | 0.0072 to 0.0101 |
| Sr–Cl | 12 | 2.838 | 0.0025 | 0.0033 | 0.0086 | 2.791 to 2.991 | 0.0070 to 0.0154 |
| Cs–Cl | 121 | 3.720 | 0.0491 | 0.0102 | 0.0779 | 3.333 to 4.358 | 0.0186 to 0.3025 |
| Eu–Cl | 12 | 2.831 | 0.0008 | 0.0030 | 0.0082 | 2.799 to 2.902 | 0.0070 to 0.0108 |
| Hg–Cl | 24 | 2.684 | 0.0428 | 0.0039 | 0.0209 | 2.388 to 3.092 | 0.0053 to 0.0608 |
| Pb–Cl from 2.70 Å | 11 | 2.820 | 0.0022 | 0.0035 | 0.0131 | 2.701 to 2.865 | 0.0076 to 0.0253 |
| Pb–Cl from 3.11 Å | 1 | 3.106 | 0.0000 | 0.0040 | 0.0196 | 3.106 to 3.106 | 0.0196 to 0.0196 |

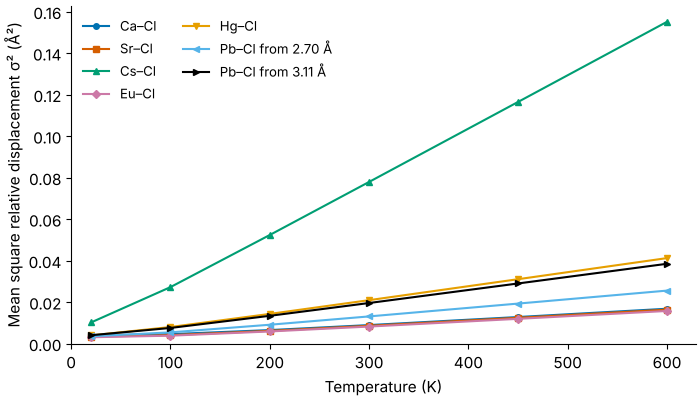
The mean σ² of each kind of near contact in ordering F3-358. A stiff bond has a small value that rises slowly.

#### Pair distribution

Every pair within 13.5 Å adds a Gaussian of variance σ² at its distance. With ρᵢⱼ(r) the pairs of two elements per Å and per atom, each counted from both of its atoms, ρ the atoms per Å³ and w an element's weight, G(r) = Σ wᵢ·wⱼ·ρᵢⱼ(r)/(⟨w⟩²·r) − 4πr·ρ. Here ρ = 1/32.031. For X-rays w is taken as the atomic number, and for neutrons it is the natural element's scattering length in pymatgen's table. At 300 K, in 1/Å²:

| r (Å) | X-rays | neutrons |
| --- | --- | --- |
| 1.20 | −0.47 | −0.47 |
| 1.30 | −0.51 | −0.51 |
| 1.40 | −0.55 | −0.55 |
| 1.50 | −0.59 | −0.59 |
| 1.60 | −0.63 | −0.63 |
| 1.70 | −0.67 | −0.67 |
| 1.80 | −0.71 | −0.71 |
| 1.90 | −0.75 | −0.75 |
| 2.00 | −0.78 | −0.78 |
| 2.10 | −0.82 | −0.82 |
| 2.20 | −0.84 | −0.83 |
| 2.30 | −0.68 | −0.61 |
| 2.40 | −0.34 | −0.14 |
| 2.50 | −0.37 | −0.16 |
| 2.60 | −0.26 | 0.01 |
| 2.70 | 0.38 | 0.79 |
| 2.80 | 0.90 | 1.30 |
| 2.90 | 0.30 | 0.53 |
| 3.00 | −0.53 | −0.44 |
| 3.10 | −0.81 | −0.77 |
| 3.20 | −0.76 | −0.77 |
| 3.30 | −0.55 | −0.54 |
| 3.40 | −0.25 | −0.10 |
| 3.50 | 0.01 | 0.49 |
| 3.60 | 0.15 | 1.09 |
| 3.70 | 0.12 | 1.50 |
| 3.80 | −0.04 | 1.60 |
| 3.90 | −0.26 | 1.40 |
| 4.00 | −0.44 | 0.98 |
| 4.10 | −0.49 | 0.47 |
| 4.20 | −0.35 | −0.02 |
| 4.30 | 0.00 | −0.39 |
| 4.40 | 0.50 | −0.61 |
| 4.50 | 1.03 | −0.71 |
| 4.60 | 1.42 | −0.75 |
| 4.70 | 1.52 | −0.79 |
| 4.80 | 1.27 | −0.87 |
| 4.90 | 0.78 | −0.99 |
| 5.00 | 0.25 | −1.09 |
| 5.10 | −0.07 | −1.09 |
| 5.20 | −0.04 | −0.92 |
| 5.30 | 0.29 | −0.60 |
| 5.40 | 0.61 | −0.27 |
| 5.50 | 0.58 | −0.04 |
| 5.60 | 0.17 | 0.10 |
| 5.70 | −0.29 | 0.15 |
| 5.80 | −0.43 | 0.23 |
| 5.90 | −0.28 | 0.49 |
| 6.00 | −0.02 | 0.85 |
| 6.10 | 0.16 | 1.14 |
| 6.20 | 0.22 | 1.26 |
| 6.30 | 0.13 | 1.20 |
| 6.40 | −0.08 | 0.97 |
| 6.50 | −0.34 | 0.66 |
| 6.60 | −0.61 | 0.33 |
| 6.70 | −0.85 | 0.03 |
| 6.80 | −1.05 | −0.24 |
| 6.90 | −1.20 | −0.45 |
| 7.00 | −1.30 | −0.61 |
| 7.10 | −1.33 | −0.71 |
| 7.20 | −1.25 | −0.71 |
| 7.30 | −0.98 | −0.59 |
| 7.40 | −0.46 | −0.32 |
| 7.50 | 0.26 | 0.04 |
| 7.60 | 0.91 | 0.39 |
| 7.70 | 1.16 | 0.58 |
| 7.80 | 0.91 | 0.57 |
| 7.90 | 0.42 | 0.45 |
| 8.00 | −0.02 | 0.33 |

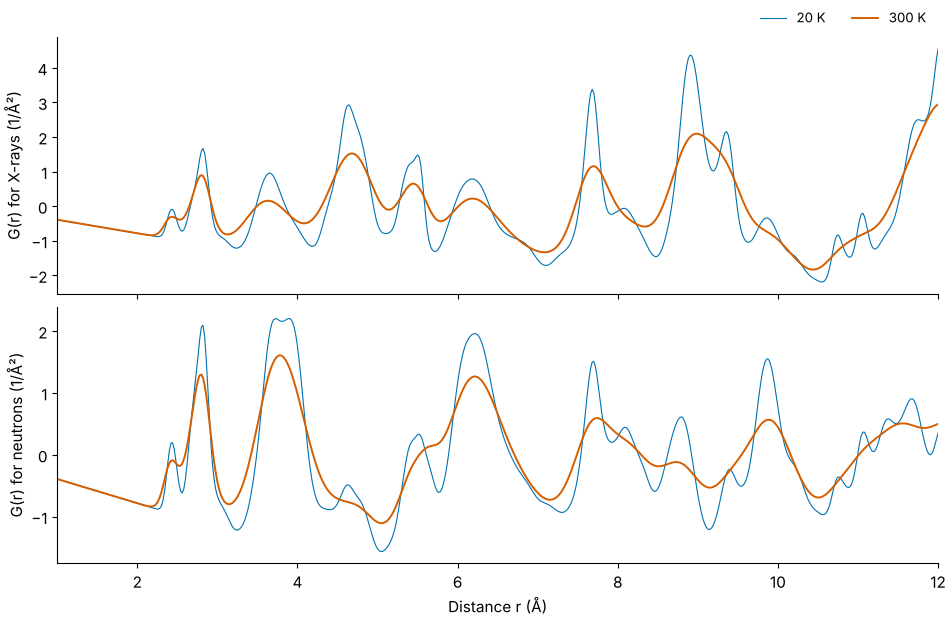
The reduced pair distribution function of ordering F3-358 at 20 and 300 K, weighted for X-rays and for neutrons. The peaks' widths come from harmonic vibration alone, with no instrument's blur.

#### Kinetic energies and isotopes

An atom's kinetic energy K is half of its share of every mode's energy, and its mean force constant is its mass times its mean square angular frequency. K exceeds the classical 3kT/2 by an amount that, when hot, goes as the force constant over the mass, so among one element's sites the stiffest draws the heavy isotopes most. Modes too soft to count elsewhere are given their classical energy here. For a nominal isotope one unit heavier than the element's mean mass m, whether or not it has one, ln β = (K/kT − 3/2)/(m + 1), to first order in the mass. For the first site below at 300 K that is (40.589/25.852 − 1.5)/(35.45 + 1) = 1.92×10⁻³. Between two phases at equilibrium the difference of their 1000 ln β is the vibrational part of the fractionation, per thousand. In the heaviest elements the nucleus's size matters more.

| Element | Atoms | Nearest neighbour (Å) | K at 20 K (meV) | K at 300 K | K at 600 K | Force constant (N/m) | 1000 ln β at 300 K | At 600 K |
| --- | --- | --- | --- | --- | --- | --- | --- | --- |
| Cl | 1 | 2.800 | 12.826 | 40.589 | 78.473 | 52 | 1.92 | 0.49 |
| Cl | 1 | 2.480 | 12.449 | 40.477 | 78.417 | 49 | 1.80 | 0.46 |
| Cl | 1 | 2.665 | 12.703 | 40.582 | 78.472 | 52 | 1.91 | 0.49 |
| Cl | 1 | 2.388 | 13.583 | 40.936 | 78.657 | 62 | 2.29 | 0.58 |
| Cl | 1 | 2.701 | 12.138 | 40.398 | 78.377 | 46 | 1.72 | 0.44 |
| Cl | 1 | 2.408 | 12.543 | 40.764 | 78.569 | 57 | 2.11 | 0.54 |
| Cl | 1 | 2.455 | 12.574 | 40.599 | 78.482 | 52 | 1.93 | 0.49 |
| Cl | 1 | 2.482 | 12.609 | 40.559 | 78.460 | 51 | 1.89 | 0.48 |
| Cl | 1 | 2.699 | 10.636 | 40.046 | 78.198 | 36 | 1.35 | 0.34 |
| Cl | 1 | 2.710 | 10.985 | 40.069 | 78.208 | 37 | 1.37 | 0.35 |
| Cl | 1 | 2.725 | 10.776 | 40.069 | 78.209 | 37 | 1.37 | 0.35 |
| Cl | 1 | 2.730 | 10.888 | 40.054 | 78.201 | 36 | 1.35 | 0.34 |
| Cl | 1 | 2.458 | 13.015 | 40.639 | 78.501 | 53 | 1.97 | 0.50 |
| Cl | 1 | 2.710 | 12.137 | 40.372 | 78.363 | 46 | 1.69 | 0.43 |
| Cl | 1 | 2.624 | 12.015 | 40.427 | 78.392 | 47 | 1.75 | 0.44 |
| Cl | 1 | 2.681 | 11.570 | 40.270 | 78.312 | 43 | 1.58 | 0.40 |
| Cl | 1 | 2.799 | 12.660 | 40.513 | 78.435 | 50 | 1.84 | 0.47 |
| Cl | 1 | 2.668 | 12.188 | 40.394 | 78.374 | 46 | 1.71 | 0.43 |
| Cl | 1 | 2.689 | 12.864 | 40.492 | 78.424 | 49 | 1.82 | 0.46 |
| Cl | 1 | 2.703 | 11.410 | 40.195 | 78.273 | 40 | 1.50 | 0.38 |
| Cl | 1 | 2.838 | 11.051 | 40.108 | 78.228 | 38 | 1.41 | 0.36 |
| Cl | 1 | 2.823 | 11.181 | 40.141 | 78.245 | 39 | 1.45 | 0.37 |
| Cl | 1 | 2.751 | 11.453 | 40.187 | 78.268 | 40 | 1.49 | 0.38 |
| Cl | 1 | 2.737 | 11.663 | 40.204 | 78.276 | 41 | 1.51 | 0.38 |
| Cl | 1 | 2.689 | 11.227 | 40.207 | 78.280 | 41 | 1.52 | 0.38 |
| Cl | 1 | 2.822 | 12.509 | 40.447 | 78.401 | 48 | 1.77 | 0.45 |
| Cl | 1 | 2.437 | 12.581 | 40.608 | 78.486 | 53 | 1.94 | 0.49 |
| Cl | 1 | 2.791 | 12.540 | 40.510 | 78.434 | 50 | 1.84 | 0.47 |
| Cl | 1 | 2.409 | 12.866 | 40.767 | 78.570 | 57 | 2.11 | 0.54 |
| Cl | 1 | 2.777 | 12.425 | 40.401 | 78.377 | 46 | 1.72 | 0.44 |
| Cl | 1 | 2.810 | 12.242 | 40.436 | 78.396 | 47 | 1.76 | 0.45 |
| Cl | 1 | 2.832 | 12.796 | 40.471 | 78.412 | 48 | 1.80 | 0.45 |
| Cl | 1 | 2.711 | 11.318 | 40.224 | 78.288 | 41 | 1.53 | 0.39 |
| Cl | 1 | 2.691 | 11.137 | 40.240 | 78.297 | 42 | 1.55 | 0.39 |
| Cl | 1 | 2.716 | 10.785 | 40.169 | 78.261 | 40 | 1.48 | 0.37 |
| Cl | 1 | 2.703 | 10.749 | 40.190 | 78.272 | 40 | 1.50 | 0.38 |
| Ca | 1 | 2.665 | 18.436 | 41.972 | 79.179 | 104 | 3.01 | 0.76 |
| Ca | 1 | 2.681 | 18.149 | 41.861 | 79.121 | 100 | 2.90 | 0.74 |
| Sr | 1 | 2.791 | 11.785 | 40.222 | 78.285 | 102 | 0.63 | 0.16 |
| Sr | 1 | 2.810 | 12.210 | 40.317 | 78.333 | 108 | 0.67 | 0.17 |
| Cs | 1 | 3.525 | 4.813 | 38.974 | 77.654 | 21 | 0.06 | 0.01 |
| Cs | 1 | 3.556 | 4.482 | 38.942 | 77.638 | 17 | 0.05 | 0.01 |
| Cs | 1 | 3.504 | 4.677 | 38.960 | 77.647 | 19 | 0.05 | 0.01 |
| Cs | 1 | 3.431 | 4.909 | 38.991 | 77.663 | 22 | 0.06 | 0.02 |
| Cs | 1 | 3.498 | 4.804 | 38.973 | 77.654 | 21 | 0.06 | 0.01 |
| Cs | 1 | 3.502 | 4.581 | 38.955 | 77.644 | 19 | 0.05 | 0.01 |
| Cs | 1 | 3.333 | 4.997 | 39.015 | 77.675 | 25 | 0.07 | 0.02 |
| Cs | 1 | 3.452 | 4.967 | 38.992 | 77.663 | 23 | 0.06 | 0.02 |
| Cs | 1 | 3.484 | 4.777 | 38.971 | 77.653 | 20 | 0.06 | 0.01 |
| Cs | 1 | 3.516 | 4.892 | 38.979 | 77.657 | 21 | 0.06 | 0.01 |
| Cs | 1 | 3.391 | 5.089 | 39.015 | 77.675 | 25 | 0.07 | 0.02 |
| Cs | 1 | 3.488 | 4.715 | 38.968 | 77.651 | 20 | 0.05 | 0.01 |
| Eu | 1 | 2.799 | 8.728 | 39.609 | 77.975 | 101 | 0.21 | 0.05 |
| Eu | 1 | 2.810 | 8.982 | 39.661 | 78.001 | 108 | 0.22 | 0.06 |
| Hg | 1 | 2.388 | 6.799 | 39.468 | 77.907 | 112 | 0.13 | 0.03 |
| Hg | 1 | 2.480 | 7.108 | 39.389 | 77.865 | 99 | 0.12 | 0.03 |
| Hg | 1 | 2.455 | 7.136 | 39.424 | 77.883 | 104 | 0.12 | 0.03 |
| Hg | 1 | 2.409 | 7.043 | 39.458 | 77.901 | 110 | 0.13 | 0.03 |
| Pb | 1 | 2.777 | 6.995 | 39.288 | 77.812 | 84 | 0.09 | 0.02 |
| Pb | 1 | 2.701 | 6.830 | 39.282 | 77.810 | 83 | 0.09 | 0.02 |

### Limits

As a test, six supercells were drawn from the harmonic phonons' own distribution of displacements, with zero-point motion. This is the rms force that the harmonic constants miss in them, as a share of the whole, at the first of 100, 300 and 600 K where it passes 40%. A large share need not shift an element's mean frequency much.

| T (K) | All atoms of ordering F3-358 | Cl | Ca | Sr | Cs | Eu | Hg | Pb |
| --- | --- | --- | --- | --- | --- | --- | --- | --- |
| 100 | 29% | 28% | 19% | 19% | 44% | 22% | 33% | 27% |
| 300 | 58% | 58% | 31% | 32% | 70% | 31% | 63% | 50% |

Ordering F3-32 gives no value. In the learned potential 0.44% of its harmonic modes are imaginary beyond 0.3i THz, down to 0.80i THz, in a supercell of 1440 atoms. Most of those modes are interpolated between the supercell's own wave vectors. At q = (0, 1/2, 0) in the conventional cell's reciprocal axes, interpolation gives 0.81i THz, and a supercell that holds that wave vector gives 0.81i THz. So the structure may distort when cold. Values that start from harmonic phonons are given only where that share is at most 0.3%. Thermal motion may still hold the structure, which only dynamics can show. The motion is harmonic, so the peaks are symmetric. These values have no error bar of their own. For these phonons DFT's structure of ordering F3-358 was relaxed afresh in the learned potential, which changed it by −0.2% in volume and up to 0.40 Å in an atom's place. The phonons are those of the result, which can differ from the search's structure too. With the force constants interpolated between the supercell's own wave vectors, ordering F3-358 has imaginary modes down to 1.02i THz, which are left out of any sum that meets them. At q = (1/2, 1/2, 0) in the conventional cell's reciprocal axes, interpolation gives 1.02i THz, and a supercell that holds that wave vector gives 1.02i THz. So the structure may distort when cold, and values that hang on the lowest modes are unsure. The potential has no spins, so magnetic order, its heat capacity and its coupling to the lattice are left out. In ordering F3-358 58% of the rms force at 300 K isn't harmonic, so its values at that temperature and above are rough. For Cs in ordering F3-358 44% of the rms force isn't harmonic at 100 K, so that element's motion is rough from there. No separate long-range electric term is added to the phonons, so the splitting of longitudinal from transverse optical modes is missing at Γ and rough near it. The Cs–Cl shell has no clear end, as the next distance after 4.358 Å is 4.448 Å. Neutrons are strongly absorbed by natural Eu and Hg, and that absorption is left out.
